# Simulated properties of K8MnZn2Co2Cu2PtF24, polymorph S492

The nominal charges in K8MnZn2Co2Cu2PtF24 are K +1, Mn +2, Zn +2, Co +2, Cu +2, Pt +2 and F -1. A structure search gave the polymorphs and their orderings their names. “The learned potential” is the interatomic potential of that search. Our DFT code, like VASP, is a plane-wave DFT code. r²SCAN+EpsX is a hybrid whose share of exact exchange is set by the crystal's calculated ε∞. These logs supplement a report on the compound, whose other calculations supply the inputs that aren't derived here.

S492, an ordered state, as partly relaxed in r²SCAN+rVV10 with no U, in fractional coordinates:
P1; a 5.721, b 8.169, c 12.256, α 109.4, β 92.6, γ 90.2
K 0.028 0.758 0.996
K 0.503 0.134 0.753
K 0.970 0.486 0.504
K 0.501 0.885 0.247
K 0.034 0.237 0.996
K 0.504 0.620 0.753
K 0.969 0.021 0.501
K 0.506 0.362 0.249
Mn 0.461 0.756 0.509
Zn 0.519 0.999 0.998
Zn 0.006 0.374 0.749
Co 0.003 0.874 0.750
Co 0.539 0.496 0.994
Cu 0.485 0.251 0.501
Cu 0.004 0.127 0.251
Pt 0.994 0.626 0.251
F 0.750 0.932 0.867
F 0.252 0.440 0.879
F 0.766 0.808 0.617
F 0.276 0.821 0.642
F 0.528 0.242 0.991
F 0.004 0.625 0.747
F 0.630 0.694 0.380
F 0.242 0.188 0.377
F 0.854 0.544 0.089
F 0.375 0.560 0.133
F 0.462 0.987 0.509
F 0.997 0.384 0.254
F 0.748 0.430 0.860
F 0.252 0.936 0.877
F 0.744 0.312 0.621
F 0.242 0.315 0.628
F 0.533 0.750 0.997
F 0.003 0.123 0.749
F 0.741 0.186 0.374
F 0.136 0.709 0.412
F 0.777 0.065 0.120
F 0.274 0.062 0.124
F 0.463 0.524 0.507
F 0.996 0.868 0.247
K has 10 to 12 F at 2.58–3.08 Å (uncounted ones from 3.17); Mn has 6 F at 1.82–2.12 Å; Zn has 6 F at 1.99–2.07 Å; Co has 6 F at 1.89–2.07 Å; Cu has 6 F at 1.94–2.21 Å; Pt has 4 F at 1.99–2.00 Å.
By those neighbours, the K polyhedra share corners, edges and faces with one another and form a three-dimensional network; no two Mn share an anion; no two Zn share an anion; no two Co share an anion; the Cu polyhedra share corners with one another and form chains; no two Pt share an anion. All the bonds between cations and anions together form a three-dimensional network.

A calculation below may use another cell or other axes, or relax the structure again.

## Magnetism of K8MnZn2Co2Cu2PtF24, polymorph S492

These runs look for the magnetic ground state. They fix a Hubbard U, try several fillings of the open shells, and go on to compare spin orders where there are any to compare.

Starting structure, polymorph S492, from a relaxation in r²SCAN+rVV10 that didn't meet its tolerances
atoms  volume (Å³ an atom)
40     13.485

Our DFT code, linear response in r²SCAN+U, polymorph S492, in a first state, with U in = Co 4.0 eV, Cu 4.0 eV, Mn 4.0 eV, Pt 4.0 eV, cell repeated 2×1×1
Crystal: 80 atoms, lattice volume = 1078.810 Å³
Mn (atom 32 and its equivalents): n₀ = 4.9348, χ₀ = -1.2511 eV⁻¹, χ = -0.0968 eV⁻¹, U = 9.399 eV
Co (atom 33 and its equivalents): n₀ = 7.1646, χ₀ = -0.0366 eV⁻¹, χ = -0.0319 eV⁻¹, U = 4.015 eV
Co (atom 34 and its equivalents): n₀ = 7.1733, χ₀ = -0.0390 eV⁻¹, χ = -0.0338 eV⁻¹, U = 3.946 eV
Cu (atom 35 and its equivalents): n₀ = 9.4926, χ₀ = -1.3507 eV⁻¹, χ = -0.1319 eV⁻¹, U = 7.076 eV
Cu (atom 36 and its equivalents): n₀ = 9.4300, χ₀ = -1.0329 eV⁻¹, χ = -0.1241 eV⁻¹, U = 7.325 eV
Pt (atom 39 and its equivalents): n₀ = 8.4438, χ₀ = -0.1331 eV⁻¹, χ = -0.0916 eV⁻¹, U = 3.236 eV

Our DFT code, linear response in r²SCAN+U, polymorph S492, in the lowest state of an earlier search, with U in = Co 3.98 eV, Cu 7.2 eV, Mn 9.4 eV, Pt 3.24 eV, cell repeated 2×1×1
Crystal: 80 atoms, lattice volume = 1078.810 Å³
Mn (atom 32 and its equivalents): n₀ = 5.1511, χ₀ = -0.2939 eV⁻¹, χ = -0.0525 eV⁻¹, U = 13.382 eV
Co (atom 33 and its equivalents): n₀ = 7.1670, χ₀ = -0.0355 eV⁻¹, χ = -0.0311 eV⁻¹, U = 3.684 eV
Co (atom 34 and its equivalents): n₀ = 7.1742, χ₀ = -0.0393 eV⁻¹, χ = -0.0340 eV⁻¹, U = 3.948 eV
Cu (atom 35 and its equivalents): n₀ = 9.0910, χ₀ = -0.1092 eV⁻¹, χ = -0.0655 eV⁻¹, U = 2.416 eV
Cu (atom 36 and its equivalents): n₀ = 9.1684, χ₀ = -0.7438 eV⁻¹, χ = -0.1281 eV⁻¹, U = 4.548 eV
Pt (atom 39 and its equivalents): n₀ = 8.4441, χ₀ = -0.1391 eV⁻¹, χ = -0.0900 eV⁻¹, U = 3.066 eV

Our DFT code, linear response in r²SCAN+U, polymorph S492, in the lowest state of an earlier search, with U in = Co 3.82 eV, Cu 3.48 eV, Mn 9.4 eV, Pt 3.07 eV, cell repeated 2×1×1
Crystal: 80 atoms, lattice volume = 1078.810 Å³
Mn (atom 32 and its equivalents): n₀ = 5.0318, χ₀ = -0.5594 eV⁻¹, χ = -0.0700 eV⁻¹, U = 11.843 eV
Co (atom 33 and its equivalents): n₀ = 7.1665, χ₀ = -0.0380 eV⁻¹, χ = -0.0327 eV⁻¹, U = 4.161 eV
Co (atom 34 and its equivalents): n₀ = 7.1749, χ₀ = -0.0406 eV⁻¹, χ = -0.0348 eV⁻¹, U = 4.097 eV
Cu (atom 35 and its equivalents): n₀ = 9.3272, χ₀ = -0.9329 eV⁻¹, χ = -0.1370 eV⁻¹, U = 5.450 eV
Cu (atom 36 and its equivalents): n₀ = 9.3633, χ₀ = -1.1781 eV⁻¹, χ = -0.1302 eV⁻¹, U = 6.169 eV
Pt (atom 39 and its equivalents): n₀ = 8.4162, χ₀ = -0.2391 eV⁻¹, χ = -0.1126 eV⁻¹, U = 3.903 eV

Our DFT code, linear response in r²SCAN+U, polymorph S492, in the lowest state of the search below, with U in = Co 4.13 eV, Cu 5.81 eV, Mn 11.84 eV, Pt 3.9 eV, cell repeated 2×1×1
Crystal: 80 atoms, lattice volume = 1078.810 Å³
Mn (atom 32 and its equivalents): n₀ = 5.1467, χ₀ = -0.1156 eV⁻¹, χ = -0.0382 eV⁻¹, U = 14.849 eV
Co (atom 33 and its equivalents): n₀ = 7.1653, χ₀ = -0.0351 eV⁻¹, χ = -0.0308 eV⁻¹, U = 3.757 eV
Co (atom 34 and its equivalents): n₀ = 7.1725, χ₀ = -0.0386 eV⁻¹, χ = -0.0335 eV⁻¹, U = 3.946 eV
Cu (atom 35 and its equivalents): n₀ = 9.1067, χ₀ = -0.1293 eV⁻¹, χ = -0.0705 eV⁻¹, U = 3.892 eV
Cu (atom 36 and its equivalents): n₀ = 9.1550, χ₀ = -1.0704 eV⁻¹, χ = -0.1276 eV⁻¹, U = 6.631 eV
Pt (atom 39 and its equivalents): n₀ = 8.4409, χ₀ = -0.1399 eV⁻¹, χ = -0.0880 eV⁻¹, U = 3.342 eV



Occupation-matrix control in r²SCAN+U, polymorph S492, Mn with 5 electrons: 5 of 5 starts converged (the shell has 1 high-spin filling), and the lowest 5 are listed
start                        above lowest (eV an ion)  gap (eV)  moments (μB)
↑ z2 xz yz x2-y2 xy, ↓ none  0.0000                    0.05      Mn +3.94 Co +2.64,+2.57 Cu +0.85,+0.80 Pt +0.00
↑ z2 xz yz xy, ↓ xy          1.9742                    0.67      Mn +2.38 Co +2.64,+2.58 Cu +0.86,+0.84 Pt +0.01
↑ z2 xz yz xy, ↓ xz          2.1186                    0.29      Mn +2.39 Co +2.64,+2.58 Cu +0.86,+0.84 Pt +0.01
↑ xz yz xy, ↓ xz yz          2.9275                    0.80      Mn +0.80 Co +2.64,+2.58 Cu +0.86,+0.84 Pt +0.01
↑ xz yz xy, ↓ xz xy          3.1186                    0.88      Mn +0.80 Co +2.64,+2.58 Cu +0.86,+0.85 Pt +0.01

Occupation-matrix control in r²SCAN+U, polymorph S492, Co with 7 electrons: 12 of 12 starts converged (the shell has 10 high-spin fillings), and the lowest 10 are listed. Heights are counted from the state that the search began with, which lies below them all
start                            above lowest (eV an ion)  gap (eV)  moments (μB)
↑ z2 xz yz x2-y2 xy, ↓ x2-y2 xy  0.0014                    0.05      Mn +3.93 Co +2.64,+2.58 Cu +0.85,+0.80 Pt +0.00
↑ z2 xz yz x2-y2 xy, ↓ xz xy     0.1260                    0.06      Mn +3.94 Co +2.64,+2.57 Cu +0.85,+0.81 Pt +0.01
↑ z2 xz yz x2-y2 xy, ↓ yz xy     0.1348                    0.04      Mn +3.93 Co +2.64,+2.57 Cu +0.85,+0.80 Pt +0.00
↑ z2 xz yz x2-y2 xy, ↓ xz yz     0.2465                    0.04      Mn +3.93 Co +2.64,+2.58 Cu +0.85,+0.79 Pt +0.00
↑ z2 xz yz x2-y2 xy, ↓ yz x2-y2  0.7338                    0.05      Mn +3.93 Co +2.65,+2.57 Cu +0.84,+0.80 Pt +0.00
↑ z2 xz yz x2-y2 xy, ↓ z2 yz     0.7338                    0.05      Mn +3.94 Co +2.65,+2.57 Cu +0.84,+0.80 Pt +0.00
↑ z2 xz yz x2-y2 xy, ↓ xz x2-y2  0.7512                    0.04      Mn +3.93 Co +2.64,+2.57 Cu +0.84,+0.78 Pt +0.00
↑ z2 xz yz x2-y2 xy, ↓ z2 xz     0.7512                    0.04      Mn +3.93 Co +2.64,+2.57 Cu +0.84,+0.78 Pt +0.00
↑ z2 xz yz x2-y2 xy, ↓ z2 xy     0.8557                    0.07      Mn +3.94 Co +2.65,+2.60 Cu +0.84,+0.78 Pt +0.00
↑ xz yz x2-y2 xy, ↓ xz yz xy     1.3196                    0.07      Mn +3.94 Co +0.92,+0.90 Cu +0.86,+0.82 Pt +0.00

Occupation-matrix control in r²SCAN+U, polymorph S492, Cu with 9 electrons: 5 of 5 starts converged (the shell has 5 high-spin fillings), and the lowest 5 are listed
start                                  above lowest (eV an ion)  gap (eV)  moments (μB)
↑ z2 xz yz x2-y2 xy, ↓ xz yz x2-y2 xy  0.0000                    0.05      Mn +3.93 Co +2.64,+2.57 Cu +0.85,+0.80 Pt +0.00
↑ z2 xz yz x2-y2 xy, ↓ z2 xz x2-y2 xy  0.0000                    0.05      Mn +3.93 Co +2.64,+2.57 Cu +0.85,+0.80 Pt +0.00
↑ z2 xz yz x2-y2 xy, ↓ z2 xz yz xy     0.4209                    0.01      Mn +3.92 Co +2.64,+2.57 Cu +0.86,+0.73 Pt -0.01
↑ z2 xz yz x2-y2 xy, ↓ z2 yz x2-y2 xy  0.7971                    0.00      Mn +3.88 Co +2.64,+2.57 Cu +0.91,+0.54 Pt -0.05
↑ z2 xz yz x2-y2 xy, ↓ z2 xz yz x2-y2  0.9158                    0.00      Mn +3.88 Co +2.64,+2.57 Cu +0.90,+0.52 Pt -0.06

Occupation-matrix control in r²SCAN+U, polymorph S492, Pt with 8 electrons: 12 of 12 starts converged (the shell has 10 high-spin fillings), and the lowest 10 are listed
start                               above lowest (eV an ion)  gap (eV)  moments (μB)
↑ z2 xz yz x2-y2 xy, ↓ xz yz xy     0.0000                    0.05      Mn +3.93 Co +2.64,+2.57 Cu +0.85,+0.80 Pt +0.00
↑ z2 xz yz x2-y2 xy, ↓ z2 yz xy     0.0000                    0.05      Mn +3.93 Co +2.64,+2.57 Cu +0.85,+0.80 Pt +0.00
↑ z2 xz yz xy, ↓ z2 xz yz xy        0.0001                    0.05      Mn +3.93 Co +2.64,+2.57 Cu +0.85,+0.80 Pt +0.00
↑ xz yz x2-y2 xy, ↓ xz yz x2-y2 xy  0.7085                    0.05      Mn +3.93 Co +2.64,+2.57 Cu +0.82,+0.59 Pt -0.96
↑ z2 xz yz x2-y2 xy, ↓ xz yz x2-y2  1.0299                    0.00      Mn +3.95 Co +2.64,+2.58 Cu +0.80,+0.46 Pt +0.92
↑ z2 xz yz x2-y2 xy, ↓ xz x2-y2 xy  1.0299                    0.00      Mn +3.95 Co +2.64,+2.58 Cu +0.80,+0.46 Pt +0.92
↑ z2 xz yz x2-y2 xy, ↓ z2 x2-y2 xy  1.0299                    0.00      Mn +3.95 Co +2.64,+2.58 Cu +0.80,+0.46 Pt +0.91
↑ z2 xz yz x2-y2 xy, ↓ yz x2-y2 xy  1.0300                    0.00      Mn +3.95 Co +2.64,+2.58 Cu +0.80,+0.46 Pt +0.92
↑ z2 xz yz x2-y2 xy, ↓ z2 xz x2-y2  1.7406                    0.04      Mn +3.95 Co +2.64,+2.58 Cu +0.84,+0.78 Pt +1.17
↑ z2 xz yz x2-y2 xy, ↓ z2 xz xy     1.7407                    0.04      Mn +3.95 Co +2.64,+2.58 Cu +0.84,+0.78 Pt +1.17

U-ramping in r²SCAN+U, polymorph S492
share of U  E (eV)        gap (eV)
0           -78424.01638  0.093
0.1         -78423.14136  0.092
0.2         -78422.30091  0.059
0.4         -78420.7181   0.006
0.6         -78419.27581  0.0
0.8         -78418.011    0.0
1           -78417.01726  0.049

The routes to the ground state at that U, polymorph S492. Each is named for its start, which the run is free to leave. The fillings tried have the nominal charge's count of electrons, or one within an electron of it. Where none of them beat the state that the search began with, an element's lowest filling is that state's
route                          E (eV)        gap (eV)  moments (μB)
lowest of all                  -78417.12717  0.142     Mn +3.93 Co +2.64,+2.57 Cu -0.79,+0.83 Pt +0.01
each element's lowest filling  -78417.0434   0.05      Mn +3.93 Co +2.64,+2.57 Cu +0.85,+0.80 Pt +0.00
Our code's search              -78417.12717  0.142     Mn +3.93 Co +2.64,+2.57 Cu -0.79,+0.83 Pt +0.01
U-ramping                      -78417.01726  0.049     Mn +3.93 Co +2.64,+2.58 Cu +0.85,+0.80 Pt +0.00

Unlike fillings after relaxation of the cell and atoms in r²SCAN+U+D4, polymorph S492. The spin orders are calculated on filling 3
state      atoms  volume (Å³ an atom)  space group  E (eV)        gap (eV)  moments (μB)
filling 1  40     13.909               P1           -78421.23211  2.058     Mn +4.20 Co +2.66,+2.59 Cu +0.85,+0.84 Pt +0.01
filling 2  40     13.891               P1           -78420.98795  2.067     Mn +4.21 Co +2.64,+2.57 Cu +0.85,+0.84 Pt +0.01
filling 3  40     13.909               P1           -78421.23211  2.058     Mn +4.20 Co +2.66,+2.59 Cu +0.85,+0.84 Pt +0.01

The same in HSE06+D4, polymorph S492
state      E (eV)        gap (eV)  moments (μB)
filling 3  -78297.57255  1.75      Mn +4.15 Co +2.65,+2.58 Cu +0.84,+0.83 Pt +0.01
filling 2  -78297.5623   1.774     Mn +4.15 Co +2.64,+2.57 Cu +0.84,+0.83 Pt +0.01

The primitive cell to which the supercells and wavevectors below refer, and its spins, polymorph S492
a =   5.8033   0.0165  -0.0390  (Å; length 5.803)
b =  -0.0314   8.1480  -0.0026  (Å; length 8.148)
c =  -0.7887   4.0667  11.7694  (Å; length 12.477)
element  fractional position   moment (μB)
Mn       0.5426 0.7550 0.4914  +4.21
Co       0.0038 0.8793 0.2431  +2.66
Co       0.4555 0.4960 0.0103  +2.59
Cu       0.5213 0.2515 0.4979  +0.85
Cu       0.9929 0.1257 0.7502  +0.84

Collinear spin orders in r²SCAN+U, polymorph S492: the lowest 14 of 34, each against parallel spins in its own supercell (rows of the matrix on the primitive cell)
supercell    spins       above parallel (meV a primitive cell)  gap (eV)
100/010/002  ududududud  -47.495                                2.22
100/010/001  ududu       -47.458                                2.16
101/010/002  uuddudduud  -46.394                                2.24
101/010/002  uuududddud  -46.054                                2.20
100/010/001  udddu       -46.032                                2.21
200/010/001  ududududud  -45.602                                2.24
101/010/002  uddduduuud  -45.037                                2.24
100/010/001  uuddu       -41.966                                2.21
100/010/001  uuudu       -39.523                                2.15
101/010/002  uddududddu  -35.989                                2.23
100/010/001  ududd       -32.081                                2.09
101/010/002  uuududuudu  -31.644                                2.13
100/010/001  udddd       -29.390                                2.14
101/010/002  ududdduduu  -29.288                                2.14

The order that is called the lowest from here on, polymorph S492
ududududud in 100/010/002

Heisenberg fit, E = −Σ J s·s′ over pairs of unit spins within 7.0 Å, polymorph S492: 34 orders, rms energy 30.532 meV, rms miss of an order that is left out 0.819 meV
pair   distance (Å)  pairs a cell  J (meV)  error (meV)
Co–Co  5.66–5.80     6             -0.233   0.039
Co–Cu  5.66–5.81     6             -0.184   0.036
Co–Cu  5.89–5.89     2             -0.138   0.065
Co–Cu  6.09–6.10     2             -0.004   0.067
Co–Mn  4.11–4.13     2             -1.705   0.086
Co–Mn  6.18–6.18     1             -0.018   0.126
Co–Mn  6.97–6.98     2             -0.003   0.061
Cu–Cu  3.89–3.89     1             -7.948   0.129
Cu–Cu  4.42–4.42     1             0.262    0.130
Cu–Cu  5.80–5.80     2             -0.105   0.090
Cu–Mn  4.07–4.08     2             -5.595   0.070
Cu–Mn  5.62–5.62     2             0.011    0.069
Cu–Mn  6.12–6.13     2             -0.027   0.069
Cu–Mn  6.98–6.99     2             -0.033   0.063
Mn–Mn  5.80–5.80     1             -0.024   0.178

Our DFT code, HSE06, polymorph S492, the lowest order, run in supercell 100/010/002
Crystal: 80 atoms, lattice volume = 1112.683 Å³
Magnetization: 0.0000 μB (369.0000 up, 369.0000 down)
Absolute magnetization: 25.8661 μB (∫|ρ↑−ρ↓|, with the PAW one-centre terms)
E sigma→0 (E₀):  -156587.098476 eV

Our DFT code, HSE06, polymorph S492, a rival (ududu in 100/010/001), run in supercell 100/010/002
Crystal: 80 atoms, lattice volume = 1112.683 Å³
Magnetization: 10.0000 μB (374.0000 up, 364.0000 down)
Absolute magnetization: 25.9127 μB (∫|ρ↑−ρ↓|, with the PAW one-centre terms)
E sigma→0 (E₀):  -156587.099222 eV

Classical Monte Carlo on the fitted couplings, without anisotropy, polymorph S492. The order parameter m is the root of the spins' share in their strongest wavevector, and the other columns are the largest cell's. χ is from the net moment's mean square with nothing subtracted, so in a cell with a net moment it grows with the cell
T (K)  m, 480 spins  m, 960 spins  m, 3600 spins  C (k_B a spin)  χ (μB/T a spin)  net moment / saturation  wavevector
1.59   0.759         0.825         0.730          1.10            0.176            0.008                    0 0 0.5
2      0.758         0.734         0.717          0.91            0.185            0.009                    0 0 0.5
2.6    0.718         0.722         0.692          1.08            0.303            0.013                    0 0 0.5
3.45   0.636         0.588         0.606          1.00            0.275            0.013                    0 0 0.5
4.58   0.468         0.459         0.496          1.14            0.717            0.027                    0.083 0 0.333
5.67   0.409         0.361         0.302          0.82            0.803            0.032                    0.083 0 0.333
7.52   0.345         0.331         0.245          0.95            0.658            0.033                    0 0 0.167
9.98   0.318         0.265         0.177          0.87            0.391            0.029                    0.083 0 0
12.3   0.295         0.240         0.153          0.68            0.192            0.022                    0.167 0 0.167

Peaks in that Monte Carlo, polymorph S492
spins  peak of m's variance (K)  maximum of smoothed C (K)  its height (k_B a spin)
480    4.26                      3.71                       1.19
960    4.73                      2.6                        1.14
3600   5.26                      3.71                       1.05
peak of m's variance for 8 sets of couplings drawn from the fit's errors, each cooled through half as many temperatures, 480 spins (K): 6.9, 6.55, 5.0, 5.18, 2.62, 3.63, 2.43, 2.47
their standard deviation (K): 1.82
m at the lowest temperature (1.59 K), from the smallest cell to the largest: 0.759, 0.825, 0.730
the largest cell's strongest wavevector at the 19 temperatures below the peak: 0 0 0.5 at 14; 0.083 0 0.333 at 4; 0 0 0.333 at 1
its highest m there: 0.753

The lowest order after its own relaxation in r²SCAN+U+D4, polymorph S492. A supercell has its own k-mesh, so this energy doesn't compare with the primitive cell's
state         atoms  volume (Å³ an atom)  space group  E (eV)         gap (eV)  moments (μB)
lowest order  80     13.892               P1           -156842.56174  2.222     Mn +4.20,-4.20 Co -2.65,+2.59,+2.65,-2.59 Cu -0.83,+0.84,+0.83,-0.84 Pt -0.00,+0.00



Our DFT code, the lowest of the runs with spin–orbit coupling, polymorph S492. Fully relativistic potentials give this energy a zero of its own.
r²SCAN+U gives a shell that isn't half full too little orbital moment, in an f shell by several times, so its orbital and total moments here are unreliable
Magnetization: |M| = 0.0000 μB,  M = (+0.0000, +0.0000, -0.0000) μB
E sigma→0 (E₀):  -156755.522199 eV
--- Hubbard shell moments (per corrected site; Tr N in electrons; μ in μ_B) ---
  shell 0 (Mn): Tr N=5.1037  μ_S=(+0.0000, +0.0000, +4.8674)  μ_L=(-0.0000, +0.0000, +0.0001)  μ=(-0.0000, +0.0000, +4.8675)
  shell 1 (Co): Tr N=7.1643  μ_S=(+0.0000, +0.0000, -2.8140)  μ_L=(-0.0001, -0.0026, -0.0931)  μ=(-0.0001, -0.0026, -2.9072)
  shell 2 (Co): Tr N=7.1684  μ_S=(-0.0001, +0.0001, +2.8033)  μ_L=(-0.0088, -0.0005, +0.0988)  μ=(-0.0090, -0.0004, +2.9021)
  shell 3 (Cu): Tr N=9.1206  μ_S=(+0.0003, +0.0000, -0.8186)  μ_L=(+0.0186, +0.0004, -0.0798)  μ=(+0.0189, +0.0004, -0.8984)
  shell 4 (Cu): Tr N=9.1078  μ_S=(-0.0007, -0.0000, +0.8293)  μ_L=(-0.0416, -0.0007, +0.0391)  μ=(-0.0423, -0.0007, +0.8684)
  (the other shells' lines are left out)

Our DFT code, high-frequency dielectric tensor by linear response in HSE06, polymorph S492, and the hybrid's share of exact exchange
  2.254   -0.000    0.022
 -0.000    2.301    0.000
  0.022    0.000    2.281
3 / trace = 3 / 6.836 = 0.439
Our DFT code warned that the k-mesh looks too coarse for this response.

### Limits

An order is the lowest only among the collinear ones that were tried, and on the one state of the open shells that they started from. Any temperature is for classical spins with fitted couplings. For an open f shell that isn't half filled, those leave out the shell's large anisotropy, and the temperature is no prediction.

## Thermal expansion and heat capacity of polymorph S492

The phonons here are calculated in the learned interatomic potential that was used for the structure search.

A harmonic crystal doesn't expand. A real one does because its frequencies change with strain, so that straining it can lower the phonons' free energy at the cost of some elastic energy. Two routes are taken. The first expands to first order about the static structure, which gives every direction. The second finds the least of the free energy over several volumes, which also gives the bulk modulus against temperature, but it keeps the static shape of the cell at each volume. Neither includes the change of frequency that the phonons' own amplitudes bring.

### Polymorph S492

The structure (P1, 40 atoms) was taken from DFT and relaxed again in the learned potential, since phonons need a structure at rest in the forces that are used. Its volume went from 13.485 to 13.983 Å³ per atom, a change of 3.7%, and the furthest that an atom moved within the cell was 0.587 Å. The conventional cell is then a = 5.837, b = 8.076 and c = 12.619 Å, with α = 108.6°, β = 97.0° and γ = 89.5°.

The force constants come from moving each of the 40 atoms of the primitive cell by ±0.02 Å along three axes, in a supercell of 3120 atoms whose shortest repeat is 36.4 Å. On a mesh of 10×8×6 wave vectors, which avoids Γ, the frequencies reach 17.82 THz and average 6.73 THz. The lowest is 0.20 THz, so none is imaginary.

The mesh's modes are spread as follows, per atom of the crystal. Each mode is divided among the elements by their shares of its kinetic energy.

| Frequency (THz) | All | F | K | Mn | Co | Cu | Zn | Pt |
| --- | --- | --- | --- | --- | --- | --- | --- | --- |
| 0.00 to 0.59 | 0.0025 | 0.0009 | 0.0006 | 0.0001 | 0.0002 | 0.0002 | 0.0002 | 0.0003 |
| 0.59 to 1.19 | 0.0350 | 0.0176 | 0.0079 | 0.0005 | 0.0011 | 0.0029 | 0.0014 | 0.0034 |
| 1.19 to 1.78 | 0.0884 | 0.0424 | 0.0202 | 0.0012 | 0.0025 | 0.0057 | 0.0034 | 0.0131 |
| 1.78 to 2.38 | 0.1383 | 0.0645 | 0.0368 | 0.0026 | 0.0044 | 0.0072 | 0.0058 | 0.0170 |
| 2.38 to 2.97 | 0.2072 | 0.0859 | 0.0824 | 0.0036 | 0.0065 | 0.0112 | 0.0086 | 0.0091 |
| 2.97 to 3.56 | 0.2772 | 0.0928 | 0.1440 | 0.0041 | 0.0081 | 0.0118 | 0.0107 | 0.0056 |
| 3.56 to 4.16 | 0.2647 | 0.0945 | 0.1324 | 0.0039 | 0.0084 | 0.0098 | 0.0107 | 0.0049 |
| 4.16 to 4.75 | 0.2259 | 0.1143 | 0.0776 | 0.0032 | 0.0071 | 0.0086 | 0.0111 | 0.0040 |
| 4.75 to 5.35 | 0.1857 | 0.1070 | 0.0433 | 0.0041 | 0.0062 | 0.0116 | 0.0113 | 0.0021 |
| 5.35 to 5.94 | 0.1833 | 0.1223 | 0.0187 | 0.0088 | 0.0112 | 0.0087 | 0.0126 | 0.0010 |
| 5.94 to 6.53 | 0.1943 | 0.1298 | 0.0120 | 0.0123 | 0.0122 | 0.0070 | 0.0203 | 0.0007 |
| 6.53 to 7.13 | 0.1618 | 0.1146 | 0.0080 | 0.0048 | 0.0122 | 0.0088 | 0.0120 | 0.0013 |
| 7.13 to 7.72 | 0.1585 | 0.1153 | 0.0057 | 0.0031 | 0.0152 | 0.0093 | 0.0076 | 0.0023 |
| 7.72 to 8.32 | 0.1083 | 0.0724 | 0.0043 | 0.0034 | 0.0120 | 0.0076 | 0.0073 | 0.0015 |
| 8.32 to 8.91 | 0.0901 | 0.0534 | 0.0035 | 0.0052 | 0.0144 | 0.0061 | 0.0073 | 0.0004 |
| 8.91 to 9.50 | 0.0571 | 0.0325 | 0.0011 | 0.0027 | 0.0067 | 0.0089 | 0.0049 | 0.0002 |
| 9.50 to 10.10 | 0.0439 | 0.0347 | 0.0003 | 0.0023 | 0.0028 | 0.0016 | 0.0013 | 0.0008 |
| 10.10 to 10.69 | 0.0335 | 0.0295 | 0.0001 | 0.0003 | 0.0016 | 0.0009 | 0.0009 | 0.0002 |
| 10.69 to 11.29 | 0.0340 | 0.0305 | 0.0001 | 0.0003 | 0.0009 | 0.0008 | 0.0013 | 0.0001 |
| 11.29 to 11.88 | 0.0466 | 0.0418 | 0.0001 | 0.0003 | 0.0012 | 0.0008 | 0.0024 | 0.0001 |
| 11.88 to 12.47 | 0.0330 | 0.0297 | 0.0001 | 0.0003 | 0.0012 | 0.0004 | 0.0014 | 0.0001 |
| 12.47 to 13.07 | 0.0300 | 0.0265 | 0.0001 | 0.0003 | 0.0018 | 0.0002 | 0.0011 | 0.0001 |
| 13.07 to 13.66 | 0.0506 | 0.0424 | 0.0001 | 0.0005 | 0.0046 | 0.0010 | 0.0018 | 0.0001 |
| 13.66 to 14.26 | 0.0799 | 0.0622 | 0.0001 | 0.0034 | 0.0019 | 0.0099 | 0.0019 | 0.0004 |
| 14.26 to 14.85 | 0.0492 | 0.0405 | 0.0001 | 0.0017 | 0.0024 | 0.0029 | 0.0010 | 0.0005 |
| 14.85 to 15.44 | 0.0290 | 0.0244 | 0.0001 | 0.0007 | 0.0005 | 0.0025 | 0.0005 | 0.0002 |
| 15.44 to 16.04 | 0.0554 | 0.0505 | 0.0002 | 0.0008 | 0.0011 | 0.0016 | 0.0008 | 0.0003 |
| 16.04 to 16.63 | 0.0460 | 0.0428 | 0.0001 | 0.0001 | 0.0011 | 0.0009 | 0.0003 | 0.0008 |
| 16.63 to 17.23 | 0.0501 | 0.0459 | 0.0001 | 0.0001 | 0.0002 | 0.0005 | 0.0002 | 0.0030 |
| 17.23 to 17.82 | 0.0404 | 0.0383 | 0.0001 | 0.0001 | 0.0001 | 0.0003 | 0.0001 | 0.0014 |

#### Heat capacity and entropy

With x = hν/kT, a mode adds k·x²eˣ/(eˣ − 1)² to the heat capacity, k[x/(eˣ − 1) − ln(1 − e⁻ˣ)] to the entropy, and hν/2 + kT ln(1 − e⁻ˣ) to the free energy. These are averaged over the mesh, and given per atom. The mean square frequency is 63.13 THz², which corresponds to a Debye temperature of (h/k)·√(5⟨ν²⟩/3) = 492 K.

| T (K) | Free energy (meV) | Energy (meV) | Entropy (k) | Cv (k) | Cv (J/(g K)) |
| --- | --- | --- | --- | --- | --- |
| 0 | 41.75 | 41.75 | 0.0000 | 0.0000 | 0.0000 |
| 30 | 41.68 | 41.96 | 0.1112 | 0.2786 | 0.0665 |
| 40 | 41.53 | 42.29 | 0.2201 | 0.4924 | 0.1174 |
| 50 | 41.29 | 42.81 | 0.3539 | 0.7138 | 0.1702 |
| 75 | 40.12 | 44.90 | 0.7404 | 1.2070 | 0.2879 |
| 100 | 38.09 | 47.93 | 1.1417 | 1.5823 | 0.3774 |
| 125 | 35.21 | 51.65 | 1.5264 | 1.8627 | 0.4442 |
| 150 | 31.53 | 55.90 | 1.8856 | 2.0752 | 0.4949 |
| 200 | 21.99 | 65.53 | 2.5260 | 2.3662 | 0.5643 |
| 250 | 9.90 | 76.14 | 3.0748 | 2.5463 | 0.6073 |
| 300 | −4.40 | 87.38 | 3.5501 | 2.6627 | 0.6350 |
| 350 | −20.61 | 99.03 | 3.9668 | 2.7410 | 0.6537 |
| 400 | −38.52 | 110.96 | 4.3366 | 2.7957 | 0.6668 |
| 450 | −57.93 | 123.10 | 4.6683 | 2.8351 | 0.6762 |
| 500 | −78.70 | 135.38 | 4.9686 | 2.8644 | 0.6831 |
| 600 | −123.85 | 160.25 | 5.4946 | 2.9038 | 0.6926 |
| 700 | −173.18 | 185.39 | 5.9442 | 2.9285 | 0.6984 |
| 800 | −226.13 | 210.70 | 6.3364 | 2.9448 | 0.7023 |
| 900 | −282.26 | 236.12 | 6.6839 | 2.9561 | 0.7050 |
| 1000 | −341.22 | 261.63 | 6.9958 | 2.9643 | 0.7070 |

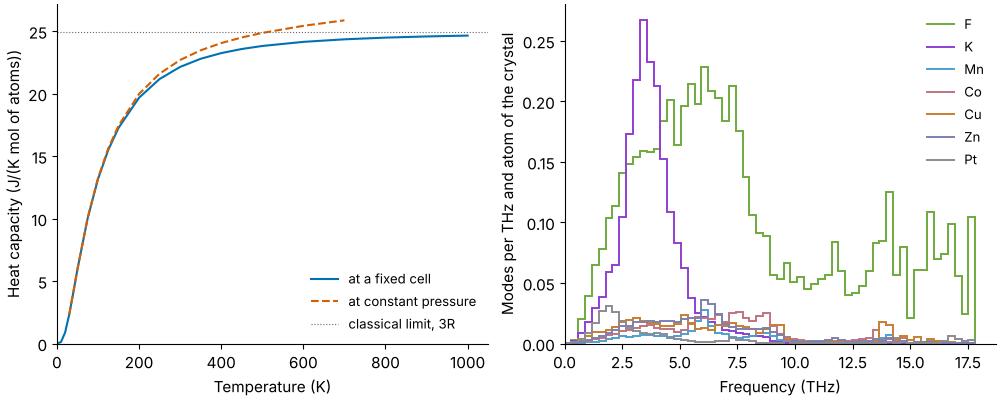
The lattice's heat capacity in S492 (left), and the density of the phonons from which it comes, divided among the elements by their shares of each mode's kinetic energy (right). The curve at constant pressure ends before the strain from warming passes 1.7% in the mean or 3% in one direction.

#### Stiffness

The cell was strained by ±0.6% in each of the six Voigt directions, with shears as engineering strains, and its atoms were relaxed each time. x, y and z are the Cartesian axes in which the conventional cell's unit vectors are a = (−0.999, 0.001, 0.034), b = (−0.008, 1.000, −0.001), c = (0.090, −0.319, −0.944). Stresses are in GPa, and positive in tension.

| Strain | xx | yy | zz | yz | xz | xy | Energy (meV/atom) | Largest shift (Å) |
| --- | --- | --- | --- | --- | --- | --- | --- | --- |
| +xx | 0.489 | 0.262 | 0.221 | −0.010 | 0.041 | 0.006 | 0.130 | 0.019 |
| −xx | −0.504 | −0.270 | −0.229 | 0.011 | −0.042 | −0.008 | 0.133 | 0.020 |
| +yy | 0.262 | 0.752 | 0.286 | 0.006 | 0.012 | −0.012 | 0.200 | 0.024 |
| −yy | −0.270 | −0.797 | −0.297 | −0.005 | −0.013 | 0.011 | 0.208 | 0.024 |
| +zz | 0.219 | 0.284 | 0.588 | 0.019 | 0.103 | 0.000 | 0.156 | 0.021 |
| −zz | −0.232 | −0.299 | −0.605 | −0.019 | −0.108 | 0.002 | 0.159 | 0.021 |
| +yz | −0.011 | 0.004 | 0.018 | 0.168 | −0.005 | −0.004 | 0.046 | 0.010 |
| −yz | 0.010 | −0.006 | −0.020 | −0.167 | 0.006 | 0.004 | 0.045 | 0.010 |
| +xz | 0.043 | 0.013 | 0.107 | −0.005 | 0.093 | −0.002 | 0.026 | 0.029 |
| −xz | −0.040 | −0.012 | −0.105 | 0.005 | −0.092 | 0.001 | 0.026 | 0.028 |
| +xy | 0.007 | −0.013 | 0.000 | −0.004 | −0.002 | 0.146 | 0.040 | 0.013 |
| −xy | −0.007 | 0.010 | 0.001 | 0.004 | 0.001 | −0.147 | 0.040 | 0.012 |

Each column of the stiffness is the difference between two such stresses over 0.012. So C₁₁ = (0.489 − (−0.504))/0.012 = 82.8 GPa. Making the matrix symmetric and giving it the relaxed structure's symmetry changes no entry by more than 0.1 GPa.

| C (GPa) | xx | yy | zz | yz | xz | xy |
| --- | --- | --- | --- | --- | --- | --- |
| xx | 82.8 | 44.4 | 37.5 | −1.7 | 6.9 | 1.1 |
| yy | 44.4 | 129.1 | 48.6 | 0.9 | 2.1 | −1.9 |
| zz | 37.5 | 48.6 | 99.5 | 3.2 | 17.6 | −0.1 |
| yz | −1.7 | 0.9 | 3.2 | 28.0 | −0.9 | −0.6 |
| xz | 6.9 | 2.1 | 17.6 | −0.9 | 15.4 | −0.3 |
| xy | 1.1 | −1.9 | −0.1 | −0.6 | −0.3 | 24.4 |

Its least eigenvalue is 11.1 GPa, so it resists every strain. Its inverse is the compliance S, and one over the sum of S's upper left nine entries is the static bulk modulus under even pressure, 53.4 GPa.

#### Grüneisen parameters

The force constants were calculated again in each of the twelve strained cells. A mode with eigenvector e and angular frequency ω then has γᵢ = −⟨e|∂D/∂εᵢ|e⟩/(2ω²) = −∂ln ω/∂εᵢ, where D is the dynamical matrix, and its volume parameter is the mean of γ along x, y and z. The optical modes at Γ are these. Modes within 0.005 THz share their mean. No separate long-range electric term is added to the phonons, so the splitting of longitudinal from transverse optical modes is missing at Γ and rough near it.

| Mode | THz | Mostly | γ xx | γ yy | γ zz | γ volume |
| --- | --- | --- | --- | --- | --- | --- |
| 4 | 1.07 | F 50% | −3.80 | 0.45 | −3.78 | −2.38 |
| 5 | 1.19 | F 87% | 8.85 | −13.15 | −1.06 | −1.79 |
| 6 | 1.42 | F 61% | −2.49 | −0.04 | −0.62 | −1.05 |
| 7 | 1.45 | F 68% | −1.96 | −5.67 | 1.56 | −2.02 |
| 8 | 1.81 | F 59% | 0.80 | −0.35 | 0.34 | 0.26 |
| 9 | 1.86 | F 76% | 2.63 | −2.68 | 0.31 | 0.08 |
| 10 | 2.00 | F 43% | 0.64 | 0.21 | 1.26 | 0.70 |
| 11 | 2.04 | F 57% | 1.78 | 0.06 | 1.00 | 0.95 |
| 12 | 2.22 | F 46% | 1.28 | 0.73 | 0.97 | 0.99 |
| 13 | 2.29 | F 52% | 0.24 | 1.67 | 1.14 | 1.02 |
| 14 | 2.43 | F 48% | 0.79 | 0.79 | 2.09 | 1.22 |
| 15 | 2.49 | K 56% | 1.98 | 2.34 | 1.29 | 1.87 |
| 16 | 2.58 | K 33% | 1.51 | 2.01 | 1.43 | 1.65 |
| 17 | 2.63 | F 57% | 0.61 | 2.70 | 2.27 | 1.86 |
| 18 | 2.81 | K 49% | 2.65 | 2.57 | 1.22 | 2.15 |
| 19 | 2.86 | K 50% | 3.11 | 1.83 | 0.85 | 1.93 |
| 20 | 2.93 | F 49% | 2.93 | 1.62 | 0.80 | 1.78 |
| 21 | 2.96 | K 48% | 1.30 | 1.90 | 1.48 | 1.56 |
| 22 | 3.04 | K 54% | 3.02 | 2.09 | 1.02 | 2.04 |
| 23 | 3.12 | K 69% | 1.84 | 2.66 | 2.37 | 2.29 |
| 24 | 3.21 | F 50% | 1.23 | 3.04 | 1.59 | 1.95 |
| 25 | 3.24 | K 52% | 1.37 | 2.58 | 1.31 | 1.75 |
| 26 | 3.29 | K 61% | 2.19 | 2.35 | 1.88 | 2.14 |
| 27 | 3.33 | K 60% | 1.36 | 2.65 | 1.92 | 1.98 |
| 28 | 3.37 | K 77% | 1.43 | 2.05 | 2.46 | 1.98 |
| 29 | 3.43 | K 83% | 3.13 | 2.63 | 1.20 | 2.32 |
| 30 | 3.47 | K 60% | 2.27 | 2.28 | 1.38 | 1.98 |
| 31 | 3.58 | K 60% | 1.86 | 2.20 | 1.87 | 1.97 |
| 32 | 3.68 | K 52% | 2.38 | 1.74 | 1.98 | 2.04 |
| 33 | 3.70 | F 47% | 3.01 | 1.25 | 1.49 | 1.92 |
| 34 | 3.82 | K 41% | 1.15 | 1.50 | 1.62 | 1.42 |
| 35 | 3.84 | K 54% | 1.58 | 1.79 | 2.06 | 1.81 |
| 36 | 3.88 | K 44% | 2.40 | 1.20 | 2.31 | 1.97 |
| 37 | 3.95 | K 55% | 1.66 | 1.66 | 2.30 | 1.87 |
| 38 | 3.97 | K 45% | 1.30 | 1.45 | 2.01 | 1.59 |
| 39 | 4.06 | K 48% | 1.35 | 1.74 | 1.94 | 1.68 |
| 40 | 4.10 | K 44% | 0.93 | 1.54 | 2.32 | 1.60 |
| 41 | 4.12 | K 52% | 1.51 | 2.30 | 2.73 | 2.18 |
| 42 | 4.21 | F 49% | 1.13 | 0.76 | 1.94 | 1.28 |
| 43 | 4.27 | F 56% | 0.90 | 0.83 | 1.75 | 1.16 |
| 44 | 4.33 | F 47% | 1.10 | 1.70 | 1.39 | 1.40 |
| 45 | 4.39 | F 53% | 1.30 | 1.20 | 2.14 | 1.55 |
| 46 | 4.44 | F 50% | 0.77 | 1.54 | 1.78 | 1.36 |
| 47 | 4.45 | K 49% | 1.41 | 1.40 | 2.28 | 1.70 |
| 48 | 4.53 | K 43% | 1.69 | 1.47 | 1.87 | 1.68 |
| 49 | 4.61 | F 44% | 1.22 | 1.91 | 1.26 | 1.46 |
| 50 | 4.72 | K 54% | 0.21 | 2.48 | 1.62 | 1.44 |
| 51 | 4.78 | F 65% | 1.56 | 0.86 | 1.45 | 1.29 |
| 52 | 4.81 | F 43% | 1.60 | 2.08 | 2.19 | 1.96 |
| 53 | 4.94 | K 48% | 1.94 | 2.24 | 2.49 | 2.22 |
| 54 | 5.10 | F 55% | 1.12 | 0.35 | 1.00 | 0.82 |
| 55 | 5.17 | F 61% | 1.11 | 1.57 | 1.92 | 1.53 |
| 56 | 5.22 | F 77% | 0.64 | 1.25 | 1.29 | 1.06 |
| 57 | 5.31 | F 88% | 0.96 | 1.60 | 1.33 | 1.30 |
| 58 | 5.34 | F 79% | 0.60 | 1.57 | 0.99 | 1.05 |
| 59 | 5.43 | F 70% | 0.77 | 1.22 | 0.96 | 0.98 |
| 60 | 5.52 | F 58% | 0.98 | 1.72 | 1.96 | 1.55 |
| 61 | 5.58 | F 72% | 0.91 | 2.52 | 1.35 | 1.59 |
| 62 | 5.66 | F 69% | 0.31 | 0.84 | 1.35 | 0.83 |
| 63 | 5.68 | F 78% | 0.80 | 1.13 | 1.31 | 1.08 |
| 64 | 5.91 | F 81% | 0.69 | 1.71 | 1.42 | 1.28 |
| 65 | 5.97 | F 71% | 0.18 | 1.99 | 0.68 | 0.95 |
| 66 | 6.02 | F 68% | 0.64 | 0.97 | 1.10 | 0.91 |
| 67 | 6.04 | F 66% | 0.55 | 1.36 | 1.12 | 1.01 |
| 68 | 6.16 | F 49% | 0.87 | 0.47 | 1.27 | 0.87 |
| 69 | 6.24 | F 64% | 0.25 | 1.34 | 0.85 | 0.82 |
| 70 | 6.29 | F 54% | 0.60 | 0.18 | 1.17 | 0.65 |
| 71 | 6.37 | F 65% | 0.74 | 1.06 | 1.17 | 0.99 |
| 72 | 6.52 | F 78% | 0.76 | 1.70 | 0.92 | 1.13 |
| 73 | 6.53 | F 84% | 0.46 | 1.07 | 0.67 | 0.73 |
| 74 | 6.63 | F 72% | 0.82 | 0.73 | 0.76 | 0.77 |
| 75 | 6.79 | F 55% | 0.81 | 0.18 | 0.54 | 0.51 |
| 76 | 6.89 | F 68% | 0.40 | 1.88 | 0.68 | 0.99 |
| 77 | 6.97 | F 74% | 0.43 | 0.63 | 0.63 | 0.56 |
| 78 | 7.00 | F 73% | 0.41 | 0.78 | 0.77 | 0.65 |
| 79 | 7.15 | F 74% | 1.02 | 0.31 | 0.87 | 0.74 |
| 80 | 7.22 | F 95% | 0.26 | 0.94 | 0.34 | 0.51 |
| 81 | 7.27 | F 76% | 0.53 | 1.26 | 0.53 | 0.78 |
| 82 | 7.33 | F 53% | 0.80 | 0.17 | 0.97 | 0.65 |
| 83 | 7.38 | F 84% | 0.62 | 0.96 | 0.57 | 0.72 |
| 84 | 7.51 | F 80% | 0.47 | 1.33 | 1.08 | 0.96 |
| 85 | 7.70 | F 92% | 0.32 | 0.77 | 0.44 | 0.51 |
| 86 | 7.74 | F 67% | 1.04 | 0.44 | 1.03 | 0.84 |
| 87 | 7.96 | F 57% | 0.58 | 1.18 | 0.62 | 0.79 |
| 88 | 8.08 | F 59% | 0.77 | 1.13 | 0.80 | 0.90 |
| 89 | 8.13 | F 36% | 0.32 | 3.13 | 0.38 | 1.28 |
| 90 | 8.36 | F 64% | 2.00 | 0.87 | 1.75 | 1.54 |
| 91 | 8.45 | F 60% | 0.83 | 0.30 | 0.65 | 0.59 |
| 92 | 8.56 | F 62% | 1.00 | 0.37 | 1.09 | 0.82 |
| 93 | 8.84 | F 45% | 1.55 | 0.77 | 1.93 | 1.42 |
| 94 | 8.94 | F 47% | 0.33 | 2.27 | 0.48 | 1.02 |
| 95 | 9.33 | F 82% | 1.33 | 3.19 | 1.23 | 1.92 |
| 96 | 9.43 | F 62% | 1.21 | 1.90 | 1.11 | 1.41 |
| 97 | 9.50 | F 73% | 1.45 | 1.44 | 1.39 | 1.43 |
| 98 | 10.12 | F 88% | 1.29 | 2.18 | 1.62 | 1.70 |
| 99 | 10.54 | F 85% | 1.96 | 0.89 | 1.91 | 1.59 |
| 100 | 11.07 | F 91% | 1.77 | 0.39 | 2.01 | 1.39 |
| 101 | 11.49 | F 91% | 0.95 | 1.63 | 0.65 | 1.08 |
| 102 | 11.90 | F 91% | 1.69 | 0.79 | 2.07 | 1.52 |
| 103 | 12.60 | F 88% | 1.42 | 1.98 | 1.57 | 1.66 |
| 104 | 12.99 | F 88% | 1.40 | 1.74 | 1.79 | 1.65 |
| 105 | 13.31 | F 86% | 0.74 | 5.58 | 0.50 | 2.27 |
| 106 | 13.38 | F 87% | 0.48 | 6.05 | 0.48 | 2.34 |
| 107 | 13.70 | F 74% | 0.16 | 0.14 | 0.12 | 0.14 |
| 108 | 14.13 | F 82% | 1.68 | 0.11 | 1.69 | 1.16 |
| 109 | 14.18 | F 78% | 1.22 | 0.34 | 1.61 | 1.06 |
| 110 | 14.33 | F 80% | 1.10 | 0.20 | 1.22 | 0.84 |
| 111 | 14.57 | F 89% | 1.21 | 0.39 | 1.48 | 1.03 |
| 112 | 14.65 | F 77% | 0.16 | 5.05 | 0.14 | 1.79 |
| 113 | 15.52 | F 88% | 1.63 | 0.38 | 1.65 | 1.22 |
| 114 | 15.84 | F 91% | 1.31 | 1.45 | 1.52 | 1.43 |
| 115 | 15.91 | F 96% | 0.96 | 1.55 | 1.32 | 1.28 |
| 116 | 16.49 | F 94% | 1.08 | 1.24 | 1.19 | 1.17 |
| 117 | 16.65 | F 87% | 0.70 | 1.56 | 0.79 | 1.01 |
| 118 | 16.79 | F 90% | 0.62 | 1.05 | 1.09 | 0.92 |
| 119 | 17.11 | F 95% | 0.72 | 1.01 | 1.26 | 0.99 |
| 120 | 17.82 | F 99% | 0.65 | 1.19 | 0.87 | 0.91 |

Over the whole mesh, with the branches numbered by frequency at each wave vector:

| Branch | Range (THz) | Mean γ | Its standard deviation | Heat capacity at 300 K (k) | Mostly |
| --- | --- | --- | --- | --- | --- |
| 1 | 0.20 to 1.40 | −2.75 | 3.45 | 0.998 | F 51% |
| 2 | 0.31 to 1.65 | −0.34 | 1.52 | 0.997 | F 46% |
| 3 | 0.57 to 1.78 | 0.08 | 1.22 | 0.996 | F 45% |
| 4 | 0.90 to 1.88 | 0.29 | 0.84 | 0.995 | F 47% |
| 5 | 1.12 to 1.97 | 0.53 | 0.73 | 0.994 | F 46% |
| 6 | 1.26 to 2.07 | 0.65 | 0.69 | 0.993 | F 46% |
| 7 | 1.47 to 2.27 | 0.81 | 0.57 | 0.992 | F 46% |
| 8 | 1.58 to 2.33 | 0.98 | 0.41 | 0.991 | F 46% |
| 9 | 1.82 to 2.46 | 0.96 | 0.40 | 0.990 | F 49% |
| 10 | 1.92 to 2.55 | 1.10 | 0.30 | 0.989 | F 48% |
| 11 | 2.06 to 2.59 | 1.20 | 0.31 | 0.988 | F 48% |
| 12 | 2.22 to 2.65 | 1.29 | 0.29 | 0.987 | F 46% |
| 13 | 2.30 to 2.70 | 1.40 | 0.27 | 0.986 | F 46% |
| 14 | 2.39 to 2.76 | 1.46 | 0.27 | 0.986 | F 44% |
| 15 | 2.49 to 2.85 | 1.52 | 0.33 | 0.985 | F 43% |
| 16 | 2.55 to 2.89 | 1.61 | 0.32 | 0.984 | K 42% |
| 17 | 2.64 to 2.95 | 1.72 | 0.32 | 0.983 | K 46% |
| 18 | 2.75 to 3.01 | 1.73 | 0.29 | 0.982 | K 46% |
| 19 | 2.79 to 3.06 | 1.73 | 0.24 | 0.982 | K 48% |
| 20 | 2.90 to 3.11 | 1.69 | 0.23 | 0.981 | K 47% |
| 21 | 2.95 to 3.15 | 1.78 | 0.23 | 0.980 | K 48% |
| 22 | 3.02 to 3.20 | 1.84 | 0.26 | 0.979 | K 49% |
| 23 | 3.09 to 3.26 | 1.85 | 0.22 | 0.979 | K 50% |
| 24 | 3.16 to 3.31 | 1.89 | 0.22 | 0.978 | K 53% |
| 25 | 3.21 to 3.36 | 1.89 | 0.20 | 0.977 | K 55% |
| 26 | 3.28 to 3.43 | 1.89 | 0.18 | 0.976 | K 54% |
| 27 | 3.31 to 3.47 | 1.87 | 0.22 | 0.976 | K 55% |
| 28 | 3.36 to 3.52 | 1.83 | 0.21 | 0.975 | K 55% |
| 29 | 3.40 to 3.55 | 1.81 | 0.20 | 0.974 | K 54% |
| 30 | 3.46 to 3.62 | 1.79 | 0.17 | 0.974 | K 53% |
| 31 | 3.51 to 3.67 | 1.72 | 0.18 | 0.973 | K 53% |
| 32 | 3.56 to 3.72 | 1.69 | 0.16 | 0.972 | K 50% |
| 33 | 3.60 to 3.79 | 1.75 | 0.18 | 0.971 | K 50% |
| 34 | 3.69 to 3.83 | 1.72 | 0.16 | 0.970 | K 51% |
| 35 | 3.74 to 3.88 | 1.75 | 0.18 | 0.970 | K 50% |
| 36 | 3.78 to 3.93 | 1.73 | 0.17 | 0.969 | K 50% |
| 37 | 3.85 to 3.99 | 1.72 | 0.20 | 0.968 | K 50% |
| 38 | 3.91 to 4.04 | 1.74 | 0.20 | 0.967 | K 51% |
| 39 | 3.95 to 4.13 | 1.76 | 0.16 | 0.966 | K 49% |
| 40 | 4.03 to 4.19 | 1.81 | 0.16 | 0.965 | K 48% |
| 41 | 4.10 to 4.26 | 1.69 | 0.20 | 0.964 | F 43% |
| 42 | 4.15 to 4.34 | 1.65 | 0.22 | 0.963 | F 44% |
| 43 | 4.21 to 4.39 | 1.66 | 0.21 | 0.962 | F 46% |
| 44 | 4.25 to 4.43 | 1.68 | 0.20 | 0.961 | F 48% |
| 45 | 4.32 to 4.50 | 1.66 | 0.19 | 0.960 | F 50% |
| 46 | 4.40 to 4.59 | 1.59 | 0.19 | 0.958 | F 52% |
| 47 | 4.44 to 4.64 | 1.63 | 0.19 | 0.957 | F 54% |
| 48 | 4.51 to 4.73 | 1.62 | 0.21 | 0.956 | F 56% |
| 49 | 4.58 to 4.85 | 1.55 | 0.20 | 0.955 | F 56% |
| 50 | 4.62 to 4.91 | 1.60 | 0.16 | 0.953 | F 55% |
| 51 | 4.71 to 4.97 | 1.62 | 0.17 | 0.952 | F 54% |
| 52 | 4.80 to 5.03 | 1.65 | 0.22 | 0.950 | F 54% |
| 53 | 4.85 to 5.12 | 1.62 | 0.21 | 0.949 | F 55% |
| 54 | 4.95 to 5.18 | 1.53 | 0.18 | 0.947 | F 57% |
| 55 | 5.06 to 5.24 | 1.47 | 0.19 | 0.945 | F 59% |
| 56 | 5.10 to 5.31 | 1.40 | 0.22 | 0.944 | F 62% |
| 57 | 5.16 to 5.40 | 1.40 | 0.21 | 0.942 | F 62% |
| 58 | 5.29 to 5.46 | 1.31 | 0.21 | 0.940 | F 64% |
| 59 | 5.40 to 5.55 | 1.20 | 0.20 | 0.938 | F 67% |
| 60 | 5.44 to 5.66 | 1.15 | 0.17 | 0.937 | F 68% |
| 61 | 5.54 to 5.73 | 1.14 | 0.18 | 0.935 | F 67% |
| 62 | 5.61 to 5.78 | 1.12 | 0.17 | 0.934 | F 67% |
| 63 | 5.69 to 5.88 | 1.08 | 0.15 | 0.932 | F 67% |
| 64 | 5.78 to 5.95 | 1.07 | 0.12 | 0.930 | F 66% |
| 65 | 5.84 to 6.07 | 0.94 | 0.12 | 0.928 | F 64% |
| 66 | 5.89 to 6.15 | 0.95 | 0.12 | 0.926 | F 65% |
| 67 | 5.95 to 6.21 | 0.93 | 0.13 | 0.924 | F 65% |
| 68 | 6.01 to 6.29 | 0.90 | 0.11 | 0.923 | F 65% |
| 69 | 6.08 to 6.35 | 0.86 | 0.11 | 0.921 | F 67% |
| 70 | 6.13 to 6.43 | 0.84 | 0.08 | 0.919 | F 67% |
| 71 | 6.19 to 6.51 | 0.82 | 0.10 | 0.917 | F 68% |
| 72 | 6.35 to 6.60 | 0.81 | 0.12 | 0.915 | F 71% |
| 73 | 6.42 to 6.69 | 0.79 | 0.12 | 0.913 | F 70% |
| 74 | 6.52 to 6.74 | 0.76 | 0.13 | 0.911 | F 67% |
| 75 | 6.66 to 6.86 | 0.82 | 0.14 | 0.908 | F 70% |
| 76 | 6.71 to 6.95 | 0.77 | 0.13 | 0.906 | F 72% |
| 77 | 6.81 to 7.05 | 0.77 | 0.14 | 0.904 | F 73% |
| 78 | 6.89 to 7.16 | 0.72 | 0.15 | 0.901 | F 74% |
| 79 | 6.98 to 7.22 | 0.71 | 0.15 | 0.899 | F 74% |
| 80 | 7.08 to 7.32 | 0.69 | 0.10 | 0.896 | F 73% |
| 81 | 7.15 to 7.42 | 0.70 | 0.08 | 0.894 | F 73% |
| 82 | 7.25 to 7.49 | 0.70 | 0.09 | 0.892 | F 73% |
| 83 | 7.38 to 7.56 | 0.71 | 0.09 | 0.889 | F 73% |
| 84 | 7.48 to 7.68 | 0.71 | 0.10 | 0.886 | F 71% |
| 85 | 7.56 to 7.81 | 0.69 | 0.09 | 0.883 | F 72% |
| 86 | 7.68 to 7.88 | 0.80 | 0.13 | 0.880 | F 70% |
| 87 | 7.79 to 8.02 | 0.81 | 0.15 | 0.877 | F 67% |
| 88 | 7.86 to 8.22 | 0.86 | 0.17 | 0.873 | F 66% |
| 89 | 8.04 to 8.44 | 0.95 | 0.18 | 0.868 | F 64% |
| 90 | 8.19 to 8.55 | 0.90 | 0.19 | 0.864 | F 60% |
| 91 | 8.39 to 8.75 | 0.78 | 0.15 | 0.858 | F 60% |
| 92 | 8.52 to 8.90 | 0.68 | 0.16 | 0.853 | F 60% |
| 93 | 8.71 to 9.09 | 0.72 | 0.24 | 0.848 | F 58% |
| 94 | 8.82 to 9.31 | 1.05 | 0.23 | 0.842 | F 55% |
| 95 | 8.91 to 9.55 | 1.29 | 0.28 | 0.834 | F 55% |
| 96 | 9.41 to 9.89 | 1.72 | 0.19 | 0.823 | F 75% |
| 97 | 9.52 to 10.50 | 1.80 | 0.23 | 0.814 | F 86% |
| 98 | 9.98 to 10.71 | 1.97 | 0.29 | 0.801 | F 87% |
| 99 | 10.45 to 11.14 | 1.67 | 0.35 | 0.784 | F 90% |
| 100 | 10.96 to 11.49 | 1.31 | 0.29 | 0.769 | F 89% |
| 101 | 11.32 to 11.83 | 1.56 | 0.41 | 0.755 | F 90% |
| 102 | 11.72 to 12.58 | 1.54 | 0.17 | 0.744 | F 90% |
| 103 | 11.84 to 13.06 | 1.83 | 0.25 | 0.728 | F 89% |
| 104 | 12.07 to 13.20 | 2.02 | 0.23 | 0.717 | F 89% |
| 105 | 12.92 to 13.45 | 1.74 | 0.22 | 0.698 | F 87% |
| 106 | 13.40 to 13.63 | 1.38 | 0.24 | 0.687 | F 81% |
| 107 | 13.71 to 13.93 | 0.37 | 0.42 | 0.676 | F 74% |
| 108 | 13.86 to 14.12 | 0.82 | 0.54 | 0.670 | F 78% |
| 109 | 14.03 to 14.35 | 1.20 | 0.18 | 0.664 | F 82% |
| 110 | 14.13 to 14.57 | 1.21 | 0.19 | 0.657 | F 80% |
| 111 | 14.46 to 14.84 | 1.23 | 0.12 | 0.642 | F 84% |
| 112 | 14.72 to 15.45 | 1.36 | 0.14 | 0.626 | F 82% |
| 113 | 15.18 to 15.75 | 1.32 | 0.06 | 0.613 | F 89% |
| 114 | 15.66 to 16.02 | 1.31 | 0.06 | 0.601 | F 91% |
| 115 | 15.90 to 16.23 | 1.39 | 0.03 | 0.593 | F 92% |
| 116 | 16.10 to 16.54 | 1.25 | 0.04 | 0.582 | F 94% |
| 117 | 16.56 to 16.73 | 0.96 | 0.02 | 0.572 | F 93% |
| 118 | 16.67 to 17.06 | 1.01 | 0.03 | 0.563 | F 90% |
| 119 | 16.98 to 17.69 | 0.98 | 0.03 | 0.547 | F 92% |
| 120 | 17.66 to 17.82 | 0.93 | 0.02 | 0.531 | F 96% |

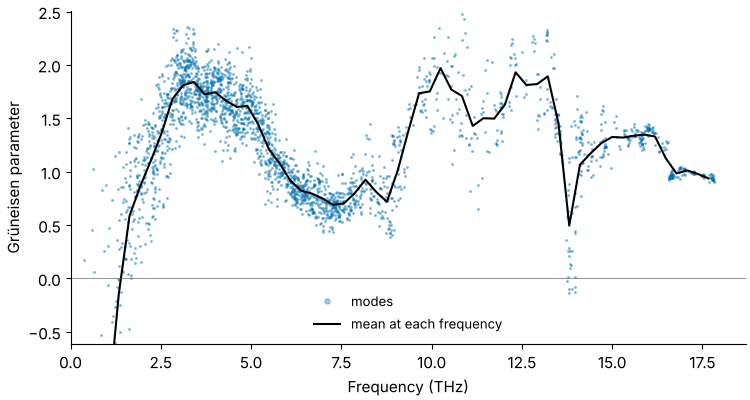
The volume Grüneisen parameters of 2,500 modes of S492 picked at random from the mesh, of which 20 lie outside the plot. A positive one softens as the crystal swells. Modes with a negative one hold 2.3% of the heat capacity at 300 K.

#### Expansion to first order

Warming at a fixed cell builds up a thermal pressure, positive in compression, whose slope with temperature is Σ c·γᵢ/V over the modes, where c is a mode's heat capacity. Letting the cell yield turns that into α = S·Σ c·γ/V. At 300 K, Cv = 2.6627 k per atom and V = 13.983 Å³ per atom, so Cv/V = 2.6291 MPa/K.

| Direction | γ, weighted by heat capacity | Thermal pressure's slope (MPa/K) | α (10⁻⁶/K) |
| --- | --- | --- | --- |
| xx | 1.237 | 3.252 | 23.98 |
| yy | 1.254 | 3.298 | 14.47 |
| zz | 1.215 | 3.194 | 5.06 |
| yz | −0.032 | −0.084 | −0.47 |
| xz | 0.470 | 1.237 | 61.79 |
| xy | 0.043 | 0.114 | 5.39 |

The first three add up to a volume coefficient of 43.5×10⁻⁶/K, and the shears are engineering strains. The tensor's principal values are −17.9, 14.4, 47.0×10⁻⁶/K. Zero-point motion alone swells the static cell by 0.81% in volume. The heat capacity at constant pressure adds T·V·α·C·α, which is 0.0665 k per atom at 300 K.

| T (K) | γ = αBV/Cv | α along a (10⁻⁶/K) | along b | along c | α volume | Volume over the static one (%) | Cp (J/(K mol of atoms)) |
| --- | --- | --- | --- | --- | --- | --- | --- |
| 30 | 0.394 | 4.51 | −1.33 | −3.02 | 2.03 | 0.806 | 2.318 |
| 40 | 0.677 | 7.33 | −0.34 | −3.41 | 6.16 | 0.810 | 4.099 |
| 50 | 0.795 | 9.70 | 0.94 | −3.35 | 10.49 | 0.819 | 5.945 |
| 75 | 0.874 | 13.69 | 4.09 | −2.64 | 19.50 | 0.857 | 10.072 |
| 100 | 0.883 | 16.07 | 6.62 | −1.95 | 25.83 | 0.914 | 13.232 |
| 125 | 0.884 | 17.67 | 8.57 | −1.40 | 30.42 | 0.985 | 15.613 |
| 150 | 0.883 | 18.82 | 10.09 | −0.93 | 33.88 | 1.065 | 17.435 |
| 200 | 0.884 | 20.34 | 12.21 | −0.21 | 38.63 | 1.247 | 19.975 |
| 250 | 0.884 | 21.26 | 13.56 | 0.29 | 41.59 | 1.449 | 21.598 |
| 300 | 0.884 | 21.84 | 14.43 | 0.64 | 43.51 | 1.662 | 22.692 |
| 350 | 0.885 | 22.22 | 15.02 | 0.88 | 44.81 | 1.883 | 23.468 |
| 400 | 0.885 | 22.49 | 15.44 | 1.05 | 45.71 | 2.109 | 24.047 |
| 450 | 0.885 | 22.68 | 15.74 | 1.17 | 46.37 | 2.339 | 24.496 |
| 500 | 0.885 | 22.82 | 15.96 | 1.27 | 46.85 | 2.573 | 24.860 |
| 600 | 0.885 | 23.01 | 16.26 | 1.40 | 47.50 | 3.045 | 25.427 |
| 700 | 0.885 | 23.13 | 16.45 | 1.48 | 47.91 | 3.522 | 25.868 |

Under 30 K the mesh is too coarse for the few modes that count. By 800 K the strain from warming has passed 1.7% in the mean or 3% in one direction, and a theory of first order gives no value.

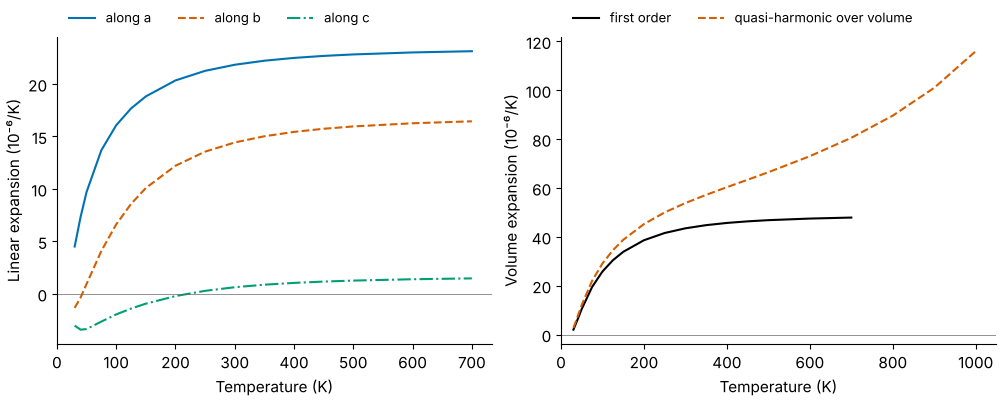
The coefficients of thermal expansion of S492, along the conventional cell's axes to first order (left) and of its volume (right). The first-order curves end before the strain from warming passes 1.7% in the mean or 3% in one direction. The quasi-harmonic curve ends where its least free energy leaves the volumes in the fit, or at 1,000 K.

#### The quasi-harmonic approximation over volume

At each of these volumes the cell's shape and the atoms were relaxed in the static potential, and the phonons were calculated again. Energies are in meV per atom, the static one being measured from the static minimum.

| Change (%) | Volume (Å³/atom) | Static energy | Static pressure (GPa) | Lowest mode (THz) | Mean (THz) | Phonons' free energy at 0 K | 300 K | 600 K | 900 K | In the fit |
| --- | --- | --- | --- | --- | --- | --- | --- | --- | --- | --- |
| −3.5 | 13.494 | 2.40 | 1.564 | 0.12i | 6.847 | 42.47 | −2.87 | −121.03 | −278.10 | no |
| −2.0 | 13.704 | 0.92 | 1.025 | 0.17 | 6.829 | 42.36 | −3.23 | −121.73 | −279.14 | no |
| −1.0 | 13.843 | 0.23 | 0.538 | 0.19 | 6.788 | 42.11 | −3.68 | −122.53 | −280.32 | yes |
| 0.0 | 13.983 | 0.00 | 0.000 | 0.19 | 6.731 | 41.75 | −4.40 | −123.84 | −282.26 | yes |
| 1.0 | 14.123 | 0.23 | −0.524 | 0.19 | 6.668 | 41.37 | −5.22 | −125.36 | −284.49 | yes |
| 2.0 | 14.263 | 0.91 | −1.023 | 0.20 | 6.606 | 40.98 | −6.05 | −126.89 | −286.75 | yes |
| 3.5 | 14.473 | 2.71 | −1.725 | 0.19 | 6.512 | 40.40 | −7.35 | −129.29 | −290.29 | yes |
| 5.0 | 14.682 | 5.40 | −2.368 | 0.18 | 6.419 | 39.82 | −8.68 | −131.77 | −293.96 | yes |
| 7.0 | 14.962 | 10.22 | −3.135 | 0.17 | 6.298 | 39.07 | −10.55 | −135.27 | −299.14 | yes |
| 9.5 | 15.312 | 17.97 | −3.944 | 0.16 | 6.157 | 38.20 | −12.88 | −139.68 | −305.68 | yes |

Modes that are imaginary or under 0.1 THz are left out of the sums, and take their entropy with them. So the fit uses the longest run of volumes round the static one in which a real lowest mode keeps a third of its frequency, the share that is left out changes by under 0.05%, the cell relaxed, and the results lie on smooth curves.

The static energy is fitted by a third-order Birch–Murnaghan curve, which gives the calculated pressures within 0.03 GPa, and the phonons' free energy by a parabola, which misses it at 300 K by at most 0.042 meV per atom. Their sum F is least at the equilibrium volume. There B = V·∂²F/∂V², α = (∂s/∂V)/B with s the entropy, and Cp = Cv + T·V·B·α².

| T (K) | Volume (Å³/atom) | B (GPa) | α volume (10⁻⁶/K) | The same to first order | Cp (J/(K mol of atoms)) |
| --- | --- | --- | --- | --- | --- |
| 0 | 14.1004 | 52.9 | 0.0 | 0.0 | 0.000 |
| 50 | 14.1026 | 52.6 | 12.1 | 10.5 | 6.027 |
| 75 | 14.1085 | 52.3 | 22.0 | 19.5 | 10.150 |
| 100 | 14.1176 | 51.8 | 29.1 | 25.8 | 13.293 |
| 125 | 14.1290 | 51.4 | 34.5 | 30.4 | 15.652 |
| 150 | 14.1419 | 50.9 | 38.8 | 33.9 | 17.451 |
| 200 | 14.1716 | 49.9 | 45.2 | 38.6 | 19.942 |
| 250 | 14.2057 | 48.8 | 50.0 | 41.6 | 21.520 |
| 300 | 14.2424 | 47.7 | 53.9 | 43.5 | 22.576 |
| 350 | 14.2821 | 46.5 | 57.2 | 44.8 | 23.323 |
| 400 | 14.3243 | 45.3 | 60.3 | 45.7 | 23.882 |
| 450 | 14.3687 | 44.1 | 63.4 | 46.4 | 24.326 |
| 500 | 14.4153 | 42.9 | 66.5 | 46.8 | 24.696 |
| 600 | 14.5163 | 40.3 | 73.0 | 47.5 | 25.323 |
| 700 | 14.6279 | 37.6 | 80.6 | 47.9 | 25.901 |
| 800 | 14.7527 | 34.8 | 89.6 | none | 26.514 |
| 900 | 14.8936 | 31.8 | 101.0 | none | 27.237 |
| 1000 | 15.0555 | 28.6 | 116.0 | none | 28.169 |

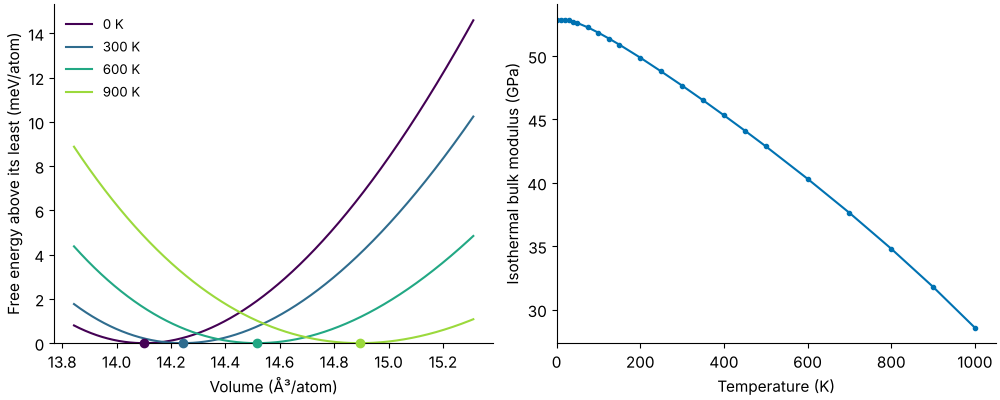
The fitted quasi-harmonic free energy of S492 against volume, each curve measured from its own lowest value, with a dot on each minimum that lies inside the range (left). The bulk modulus is the curvature at the minimum (right).

#### Error bars

The first-order calculation was repeated with a supercell of 1440 atoms, a mesh of 8×6×4 and strains of ±1.0%. Its lowest mode is 0.29 THz. At 300 K the two runs give the following.

| Run | α along a (10⁻⁶/K) | along b | along c | α volume | γ = αBV/Cv | Static B (GPa) | Cp (J/(K mol of atoms)) | Entropy (J/(K mol of atoms)) |
| --- | --- | --- | --- | --- | --- | --- | --- | --- |
| Main | 21.84 | 14.43 | 0.64 | 43.51 | 0.88 | 53.43 | 22.69 | 29.52 |
| Repeated | 22.23 | 14.35 | 2.10 | 44.52 | 0.90 | 53.42 | 22.69 | 29.52 |

The fit over volume was repeated without an outer volume.

| Fit | B (GPa) | α volume (10⁻⁶/K) |
| --- | --- | --- |
| All volumes | 47.66 | 53.86 |
| Without the smallest | 48.33 | 53.97 |
| Without the largest | 46.78 | 54.65 |

| Value | Source | Arithmetic | Change |
| --- | --- | --- | --- |
| Volume expansion, first order (10⁻⁶/K) | supercell, mesh and strain | 44.52 − 43.51 | 1.01 |
| Volume expansion, first order (10⁻⁶/K) | the two theories | 53.86 − 43.51 | 10.35 |
| Volume expansion, quasi-harmonic over volume (10⁻⁶/K) | the two theories | 43.51 − 53.86 | −10.35 |
| Volume expansion, quasi-harmonic over volume (10⁻⁶/K) | the fit's range | 54.65 − 53.86 | 0.79 |
| Grüneisen parameter, αBV/Cv | supercell, mesh and strain | 0.90 − 0.88 | 0.02 |
| Grüneisen parameter, αBV/Cv | the two theories | 10.35 × 0.0203, which is BV/Cv in 10⁶ K | 0.21 |
| Cp (J/(K mol of atoms)) | supercell, mesh and strain | 22.69 − 22.69 | 0.00 |
| Cp (J/(K mol of atoms)) | the expansion's bar | 2 × 10.40/79.29 × 0.55, which is Cp − Cv; 79.29 is the sum of the principal expansions without their signs | 0.14 |
| Vibrational entropy (J/(K mol of atoms)) | supercell, mesh and strain | 29.52 − 29.52 | 0.00 |
| Static bulk modulus (GPa) | supercell, mesh and strain | 53.42 − 53.43 | −0.01 |
| Bulk modulus, quasi-harmonic over volume (GPa) | the fit's range | 46.78 − 47.66 | −0.88 |

A value's bar is the root of the sum of the squares of its changes, and at least one in the last place that is printed.

### The polymorph's values

| At 300 K | Value | Error bar | The bar covers |
| --- | --- | --- | --- |
| Volume expansion, first order (10⁻⁶/K) | 43.5 | ±10.4 | supercell, mesh and strain; the two theories |
| Volume expansion, quasi-harmonic over volume (10⁻⁶/K) | 53.9 | ±10.4 | the two theories; the fit's range |
| Grüneisen parameter, αBV/Cv | 0.88 | ±0.21 | supercell, mesh and strain; the two theories |
| Cp (J/(K mol of atoms)) | 22.69 | ±0.14 | supercell, mesh and strain; the expansion's bar |
| Vibrational entropy (J/(K mol of atoms)) | 29.52 | ±0.01 | supercell, mesh and strain |
| Static bulk modulus (GPa) | 53.4 | ±0.1 | supercell, mesh and strain |
| Bulk modulus, quasi-harmonic over volume (GPa) | 47.7 | ±0.9 | the fit's range |
| Cp (J/(g K)) | 0.651 | ±0.004 | supercell, mesh and strain; the expansion's bar |
| Debye temperature of the hot limit, from the mean square frequency (K) | 492 | not calculated | nothing |

The linear expansion of S492 at 300 K, to first order and in 10⁻⁶/K, is:

| Run | Along a | Along b | Along c | Least principal value | Middle | Greatest |
| --- | --- | --- | --- | --- | --- | --- |
| Main | 21.8 | 14.4 | 0.6 | −17.9 | 14.4 | 47.0 |
| Repeated with other settings | 22.2 | 14.3 | 2.1 | −15.7 | 14.2 | 46.0 |

As a test, six supercells were drawn from the harmonic phonons' own distribution of displacements, with zero-point motion. This is the rms force that the harmonic constants miss in them, as a share of the whole, at the first of 100, 300 and 600 K where it passes 40%. The test's supercell is smaller than the phonons', and has harmonic constants of its own. A large share need not shift an element's mean frequency much.

| T (K) | All atoms of S492 | F | K | Mn | Co | Cu | Zn | Pt |
| --- | --- | --- | --- | --- | --- | --- | --- | --- |
| 300 | 37% | 37% | 51% | 31% | 31% | 30% | 35% | 24% |
| 600 | 55% | 56% | 74% | 46% | 39% | 45% | 41% | 33% |

No bar covers anharmonicity beyond the quasi-harmonic level or the functional's error. For these phonons DFT's structure of S492 was relaxed afresh in the learned potential, which changed it by 3.7% in volume and up to 0.59 Å in an atom's place. The phonons are those of the result, which can differ from the search's structure too. The potential has no spins, so magnetic order, its heat capacity and its coupling to the lattice are left out. In S492 55% of the rms force at 600 K isn't harmonic, so its values at that temperature and above are rough. For K in S492 51% of the rms force isn't harmonic at 300 K, so that element's motion is rough from there. No separate long-range electric term is added to the phonons, so the splitting of longitudinal from transverse optical modes is missing at Γ and rough near it. Values above room temperature assume that the phase survives.

## Inelastic neutron scattering of polymorph S492

The phonons here are calculated in the learned interatomic potential that was used for the structure search.

A neutron that creates a phonon loses that phonon's energy, so the scattering at each momentum transfer Q maps the spectrum. For one mode of angular frequency ω and eigenvector e, the strength is |Σ b·exp(−Q·U·Q/2)·(Q·e)/√m|²·(n + 1)·ħ/(2ω). Σ runs over the primitive cell's N atoms, b is the natural element's coherent scattering length in pymatgen's table, U the atom's mean square displacement, m its mass and n the mode's occupation. The dynamical matrix is taken at Q with the atoms' positions in its phases, so e already holds the phase factor through which the atoms interfere. S(Q, E) is the sum of the strengths in an energy bin, averaged over the directions of Q, and divided by N and by the bin's width. Modes under 0.1 THz are left out.

### Polymorph S492

The phonons are the learned potential's, from a supercell of 3120 atoms. In each of 40 shells of Q, 0.25 1/Å thick, 100 vectors were drawn at random. The table gives S(Q, E) in thousandths of fm² per meV and atom, averaged over ranges of Q in 1/Å. Empty rows are skipped. Below the optical modes the scattering comes from few of the vectors, and is the least sure. Warming fills the low modes, but its thermal factor also weakens every one-phonon line, so the warm spectrum can lie under the cold one at high energies.

| Energy (meV) | 20 K, Q 0 to 2 | 20 K, Q 2 to 4 | 20 K, Q 4 to 6 | 20 K, Q 6 to 8 | 20 K, Q 8 to 10 | 300 K, Q 2 to 10 |
| --- | --- | --- | --- | --- | --- | --- |
| 0.0 to 1.9 | 0.4 | 1.6 | 9.1 | 36.0 | 17.9 | 91.4 |
| 1.9 to 3.8 | 1.0 | 19.2 | 55.2 | 86.5 | 121.8 | 232.7 |
| 3.8 to 5.7 | 1.9 | 33.3 | 92.6 | 154.4 | 210.4 | 296.2 |
| 5.7 to 7.7 | 2.1 | 40.4 | 100.0 | 179.6 | 231.6 | 265.6 |
| 7.7 to 9.6 | 2.4 | 39.7 | 100.2 | 188.0 | 243.1 | 226.2 |
| 9.6 to 11.5 | 2.8 | 42.9 | 103.8 | 194.3 | 258.6 | 199.3 |
| 11.5 to 13.4 | 3.7 | 46.5 | 111.3 | 200.0 | 274.7 | 185.5 |
| 13.4 to 15.3 | 4.1 | 40.5 | 100.3 | 178.7 | 246.0 | 150.2 |
| 15.3 to 17.2 | 3.8 | 35.3 | 87.2 | 153.3 | 209.5 | 118.5 |
| 17.2 to 19.2 | 4.1 | 33.0 | 79.7 | 139.0 | 196.9 | 98.8 |
| 19.2 to 21.1 | 3.7 | 25.3 | 62.4 | 112.7 | 155.7 | 73.0 |
| 21.1 to 23.0 | 4.4 | 26.3 | 62.9 | 113.7 | 156.6 | 70.3 |
| 23.0 to 24.9 | 4.4 | 25.4 | 59.6 | 109.8 | 145.8 | 63.3 |
| 24.9 to 26.8 | 4.3 | 23.3 | 56.4 | 98.0 | 138.6 | 56.2 |
| 26.8 to 28.7 | 3.8 | 21.2 | 51.6 | 88.8 | 124.8 | 48.6 |
| 28.7 to 30.7 | 3.3 | 18.3 | 45.9 | 75.7 | 105.7 | 40.0 |
| 30.7 to 32.6 | 2.7 | 15.0 | 38.3 | 62.4 | 91.5 | 32.9 |
| 32.6 to 34.5 | 1.5 | 8.7 | 23.0 | 38.6 | 54.3 | 20.1 |
| 34.5 to 36.4 | 1.3 | 6.8 | 17.4 | 30.2 | 42.7 | 15.7 |
| 36.4 to 38.3 | 0.7 | 5.6 | 12.5 | 24.6 | 34.3 | 12.7 |
| 38.3 to 40.2 | 0.4 | 4.1 | 10.5 | 17.4 | 28.5 | 10.4 |
| 40.2 to 42.2 | 0.2 | 3.5 | 10.0 | 16.0 | 23.3 | 9.1 |
| 42.2 to 44.1 | 0.2 | 2.5 | 7.6 | 13.6 | 18.0 | 7.0 |
| 44.1 to 46.0 | 0.2 | 2.9 | 7.4 | 14.1 | 19.0 | 7.1 |
| 46.0 to 47.9 | 0.3 | 3.1 | 8.5 | 14.2 | 20.8 | 7.7 |
| 47.9 to 49.8 | 0.6 | 4.5 | 11.8 | 19.7 | 28.6 | 10.6 |
| 49.8 to 51.7 | 0.3 | 1.8 | 5.7 | 8.6 | 12.4 | 4.6 |
| 51.7 to 53.6 | 0.4 | 2.2 | 4.8 | 9.3 | 11.9 | 4.5 |
| 53.6 to 55.6 | 0.5 | 3.2 | 8.1 | 13.3 | 18.6 | 6.8 |
| 55.6 to 57.5 | 0.7 | 3.7 | 10.2 | 16.7 | 25.0 | 8.4 |
| 57.5 to 59.4 | 0.9 | 5.2 | 13.4 | 22.0 | 33.8 | 11.0 |
| 59.4 to 61.3 | 0.6 | 2.9 | 7.9 | 11.4 | 19.0 | 6.2 |
| 61.3 to 63.2 | 0.3 | 1.3 | 3.6 | 5.3 | 8.4 | 2.9 |
| 63.2 to 65.1 | 0.7 | 2.9 | 7.2 | 12.1 | 19.2 | 6.3 |
| 65.1 to 67.1 | 1.1 | 3.7 | 9.8 | 15.9 | 24.8 | 8.1 |
| 67.1 to 69.0 | 0.9 | 3.2 | 8.2 | 13.7 | 21.2 | 6.7 |
| 69.0 to 70.9 | 0.6 | 2.6 | 6.9 | 12.1 | 20.6 | 6.3 |
| 70.9 to 72.8 | 0.2 | 0.9 | 2.7 | 4.5 | 7.0 | 2.1 |
| 72.8 to 74.7 | 0.6 | 2.0 | 5.6 | 8.8 | 13.7 | 4.1 |

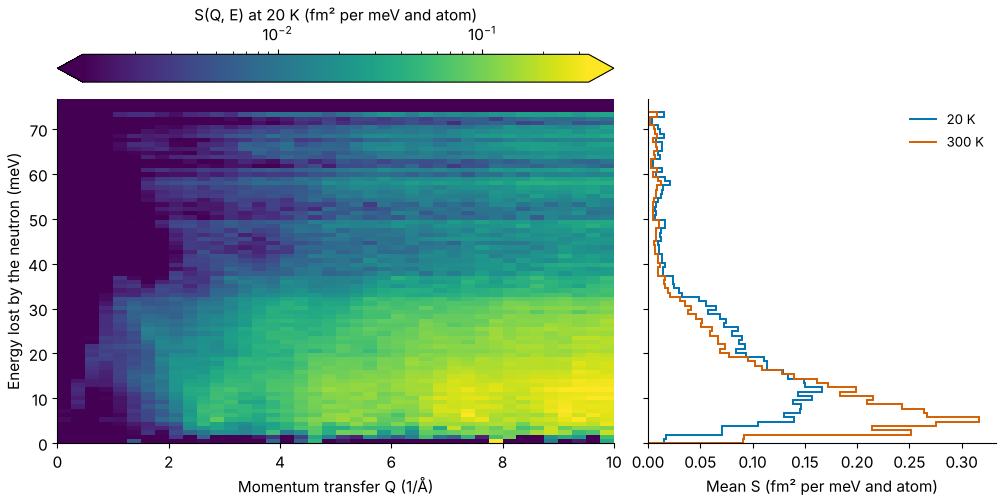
The coherent one-phonon scattering by a powder of S492 at 20 K (left, on a logarithmic scale), and its mean over Q from 2 to 10 1/Å at two temperatures (right). The speckle comes from sampling 100 vectors in each shell of Q.

These are the peaks of the mean spectrum at 20 K. A peak is a bin, 0.96 meV wide, that stands over three combined standard errors above the dip between it and any higher one. The search starts after the first bin that lies wholly above 0.1 THz, and at most the ten highest are listed.

| Energy (meV) | THz | S (fm² per meV and atom) | Standard error of S over ten batches of directions |
| --- | --- | --- | --- |
| 10.1 | 2.43 | 0.1564 | ±0.0013 |
| 12.0 | 2.90 | 0.1663 | ±0.0018 |
| 21.6 | 5.21 | 0.0932 | ±0.0009 |
| 30.2 | 7.30 | 0.0650 | ±0.0013 |
| 49.3 | 11.93 | 0.0162 | ±0.0005 |
| 58.0 | 14.01 | 0.0212 | ±0.0003 |
| 60.8 | 14.71 | 0.0134 | ±0.0004 |
| 65.6 | 15.87 | 0.0137 | ±0.0005 |
| 68.5 | 16.56 | 0.0154 | ±0.0003 |
| 73.3 | 17.72 | 0.0150 | ±0.0004 |

### Limits

As a test, six supercells were drawn from the harmonic phonons' own distribution of displacements, with zero-point motion. This is the rms force that the harmonic constants miss in them, as a share of the whole, at the first of 100, 300 and 600 K where it passes 40%. The test's supercell is smaller than the phonons', and has harmonic constants of its own. A large share need not shift an element's mean frequency much.

| T (K) | All atoms of S492 | F | K | Mn | Co | Cu | Zn | Pt |
| --- | --- | --- | --- | --- | --- | --- | --- | --- |
| 300 | 37% | 37% | 51% | 31% | 31% | 30% | 35% | 24% |
| 600 | 55% | 56% | 74% | 46% | 39% | 45% | 41% | 33% |

The bars cover the sampling alone. Incoherent scattering, absorption, scattering by several phonons and the modes' widths are left out, as is which Q and E an instrument can reach. For these phonons DFT's structure of S492 was relaxed afresh in the learned potential, which changed it by 3.7% in volume and up to 0.59 Å in an atom's place. The phonons are those of the result, which can differ from the search's structure too. In S492 55% of the rms force at 600 K isn't harmonic, so its values at that temperature and above are rough. For K in S492 51% of the rms force isn't harmonic at 300 K, so that element's motion is rough from there. No separate long-range electric term is added to the phonons, so the splitting of longitudinal from transverse optical modes is missing at Γ and rough near it. The potential has no spins, and magnetic scattering is left out.

## Powder patterns and thermal motion of polymorph S492

DFT here is VASP in r²SCAN+rVV10.

The phonons here are calculated in the learned interatomic potential that was used for the structure search.

A powder pattern is how a laboratory would recognise the phase. The lines' places follow from the cell by Bragg's law, λ = 2d sin θ, and their strengths from the structure factor F = Σ f·exp(−2π² g·U·g)·exp(2πi g·r), summed over the atoms. Here g is the reciprocal vector of length 1/d, r an atom's place, U its tensor of mean square displacements, and f its scattering strength. For X-rays f starts at the atomic number and falls with sin θ/λ, and for neutrons it's a fixed length, which doesn't grow with the atomic number. Both come from standard tables for neutral, natural atoms. The wavelength is set to λ = 1.5406 Å (copper Kα₁) throughout.

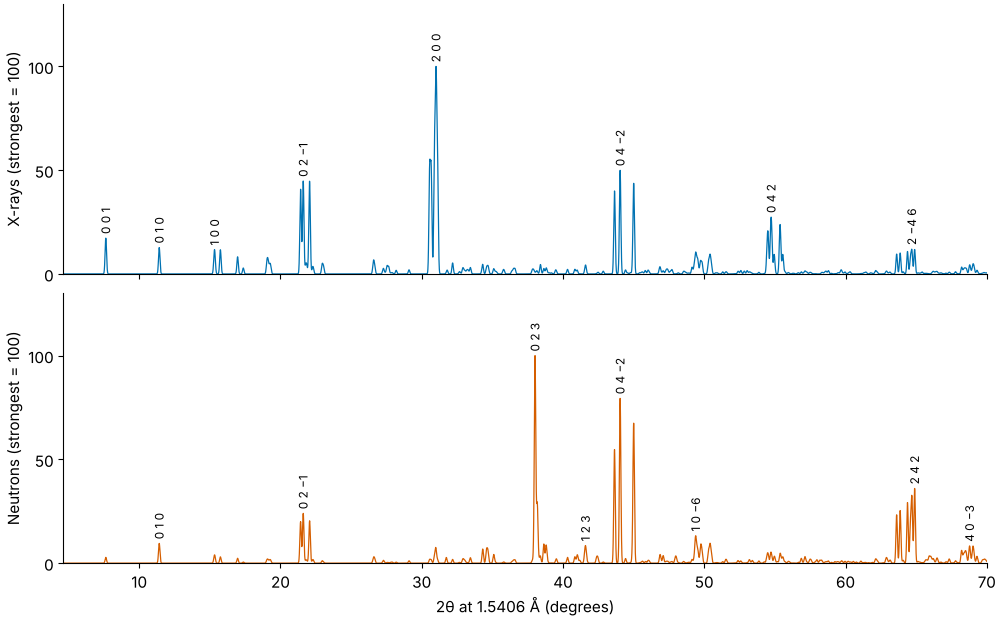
The calculated powder pattern of S492, for X-rays (top) and neutrons (bottom). Lines are given a full width of 0.12°, and some strong peaks are labelled, in the conventional cell of S492, by the reflection that adds the most at their top.

### Polymorph S492

DFT's static cell, in P1, has a = 5.721, b = 8.169 and c = 12.256 Å, with α = 109.4°, β = 92.6° and γ = 90.2°. The thermal strain comes from the learned potential's phonons in twelve strained cells. To first order it is the elastic compliance times Σ E·γ/V, where E is a mode's energy with its zero-point part, γ its Grüneisen tensor and V the volume. At 300 K that gives 0.84%, 0.60% and 0.17% along a, b and c. The cell then has a = 5.769, b = 8.217 and c = 12.277 Å, with α = 109.5°, β = 91.5° and γ = 90.3°, which is 1.7% larger in volume. The fractional coordinates are left as DFT's.

#### Thermal motion

An atom of mass m has U = Σ E·e·e*/(m·ω²), averaged over the mesh's wave vectors and summed over the branches, where E is a mode's energy with its zero-point part and e the atom's part of its eigenvector. These come from the learned potential's harmonic phonons, on a mesh of 10×8×6. A finite mesh misses a little of the longest waves' motion. At 300 K the distinct sites have the following, in Å², with B = 8π²U for the mean.

| Element and Wyckoff letter | x | y | z | Least U | Middle | Greatest | Mean U | B |
| --- | --- | --- | --- | --- | --- | --- | --- | --- |
| F a | 0.7501 | 0.9315 | 0.8668 | 0.0090 | 0.0323 | 0.0348 | 0.0254 | 2.00 |
| F a | 0.2525 | 0.4399 | 0.8791 | 0.0075 | 0.0206 | 0.0230 | 0.0170 | 1.35 |
| F a | 0.7657 | 0.8085 | 0.6168 | 0.0074 | 0.0253 | 0.0333 | 0.0220 | 1.74 |
| F a | 0.2758 | 0.8209 | 0.6415 | 0.0081 | 0.0224 | 0.0295 | 0.0200 | 1.58 |
| F a | 0.5281 | 0.2424 | 0.9911 | 0.0069 | 0.0256 | 0.0418 | 0.0248 | 1.96 |
| F a | 0.0039 | 0.6245 | 0.7466 | 0.0065 | 0.0268 | 0.0350 | 0.0228 | 1.80 |
| F a | 0.6304 | 0.6944 | 0.3802 | 0.0089 | 0.0377 | 0.0412 | 0.0293 | 2.31 |
| F a | 0.2422 | 0.1879 | 0.3766 | 0.0080 | 0.0339 | 0.0390 | 0.0270 | 2.13 |
| F a | 0.8545 | 0.5439 | 0.0892 | 0.0080 | 0.0159 | 0.0254 | 0.0164 | 1.30 |
| F a | 0.3754 | 0.5599 | 0.1328 | 0.0089 | 0.0247 | 0.0348 | 0.0228 | 1.80 |
| F a | 0.4618 | 0.9869 | 0.5092 | 0.0067 | 0.0266 | 0.0407 | 0.0247 | 1.95 |
| F a | 0.9969 | 0.3845 | 0.2540 | 0.0088 | 0.0281 | 0.0416 | 0.0262 | 2.07 |
| F a | 0.7479 | 0.4303 | 0.8601 | 0.0082 | 0.0176 | 0.0266 | 0.0174 | 1.38 |
| F a | 0.2518 | 0.9361 | 0.8773 | 0.0077 | 0.0228 | 0.0271 | 0.0192 | 1.51 |
| F a | 0.7444 | 0.3116 | 0.6214 | 0.0076 | 0.0209 | 0.0239 | 0.0175 | 1.38 |
| F a | 0.2419 | 0.3150 | 0.6276 | 0.0089 | 0.0230 | 0.0290 | 0.0203 | 1.60 |
| F a | 0.5326 | 0.7505 | 0.9968 | 0.0070 | 0.0270 | 0.0447 | 0.0262 | 2.07 |
| F a | 0.0035 | 0.1231 | 0.7493 | 0.0068 | 0.0196 | 0.0308 | 0.0191 | 1.51 |
| F a | 0.7407 | 0.1857 | 0.3738 | 0.0137 | 0.0185 | 0.0276 | 0.0199 | 1.57 |
| F a | 0.1364 | 0.7092 | 0.4121 | 0.0078 | 0.0177 | 0.0257 | 0.0171 | 1.35 |
| F a | 0.7766 | 0.0651 | 0.1200 | 0.0083 | 0.0273 | 0.0315 | 0.0224 | 1.77 |
| F a | 0.2744 | 0.0624 | 0.1236 | 0.0142 | 0.0195 | 0.0294 | 0.0210 | 1.66 |
| F a | 0.4627 | 0.5241 | 0.5066 | 0.0069 | 0.0285 | 0.0414 | 0.0256 | 2.02 |
| F a | 0.9962 | 0.8679 | 0.2469 | 0.0089 | 0.0298 | 0.0407 | 0.0265 | 2.09 |
| K a | 0.0285 | 0.7576 | 0.9962 | 0.0149 | 0.0194 | 0.0204 | 0.0182 | 1.44 |
| K a | 0.5035 | 0.1338 | 0.7532 | 0.0130 | 0.0182 | 0.0199 | 0.0170 | 1.34 |
| K a | 0.9696 | 0.4863 | 0.5035 | 0.0158 | 0.0203 | 0.0239 | 0.0200 | 1.58 |
| K a | 0.5014 | 0.8850 | 0.2474 | 0.0156 | 0.0243 | 0.0353 | 0.0251 | 1.98 |
| K a | 0.0342 | 0.2372 | 0.9963 | 0.0136 | 0.0162 | 0.0209 | 0.0169 | 1.33 |
| K a | 0.5037 | 0.6198 | 0.7528 | 0.0131 | 0.0171 | 0.0206 | 0.0169 | 1.34 |
| K a | 0.9686 | 0.0210 | 0.5014 | 0.0140 | 0.0174 | 0.0246 | 0.0187 | 1.47 |
| K a | 0.5057 | 0.3623 | 0.2492 | 0.0159 | 0.0221 | 0.0347 | 0.0242 | 1.91 |
| Mn a | 0.4612 | 0.7559 | 0.5093 | 0.0070 | 0.0077 | 0.0081 | 0.0076 | 0.60 |
| Co a | 0.0026 | 0.8745 | 0.7499 | 0.0058 | 0.0066 | 0.0078 | 0.0067 | 0.53 |
| Co a | 0.5390 | 0.4964 | 0.9943 | 0.0064 | 0.0073 | 0.0077 | 0.0071 | 0.56 |
| Cu a | 0.4845 | 0.2512 | 0.5005 | 0.0059 | 0.0070 | 0.0138 | 0.0089 | 0.70 |
| Cu a | 0.0042 | 0.1266 | 0.2515 | 0.0071 | 0.0089 | 0.0188 | 0.0116 | 0.92 |
| Zn a | 0.5190 | 0.9991 | 0.9980 | 0.0062 | 0.0075 | 0.0108 | 0.0082 | 0.65 |
| Zn a | 0.0058 | 0.3742 | 0.7489 | 0.0062 | 0.0072 | 0.0079 | 0.0071 | 0.56 |
| Pt a | 0.9938 | 0.6261 | 0.2505 | 0.0069 | 0.0074 | 0.0100 | 0.0081 | 0.64 |

| T (K) | Mean U of F | Mean U of K | Mean U of Mn | Mean U of Co | Mean U of Cu | Mean U of Zn | Mean U of Pt |
| --- | --- | --- | --- | --- | --- | --- | --- |
| 0 | 0.0051 | 0.0040 | 0.0018 | 0.0016 | 0.0019 | 0.0017 | 0.0011 |
| 100 | 0.0089 | 0.0074 | 0.0031 | 0.0028 | 0.0039 | 0.0030 | 0.0029 |
| 200 | 0.0153 | 0.0134 | 0.0053 | 0.0048 | 0.0070 | 0.0053 | 0.0054 |
| 300 | 0.0221 | 0.0196 | 0.0076 | 0.0069 | 0.0102 | 0.0076 | 0.0081 |
| 400 | 0.0291 | 0.0260 | 0.0100 | 0.0091 | 0.0135 | 0.0101 | 0.0107 |
| 600 | 0.0432 | 0.0388 | 0.0148 | 0.0135 | 0.0202 | 0.0150 | 0.0160 |
| 900 | 0.0645 | 0.0580 | 0.0222 | 0.0202 | 0.0302 | 0.0224 | 0.0240 |

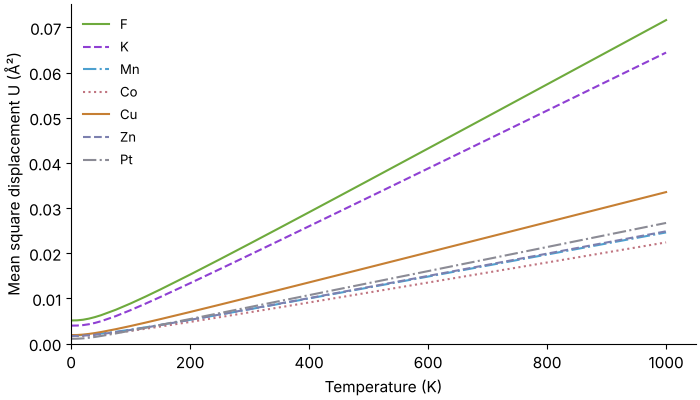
The harmonic mean square displacement along one direction in S492, averaged over directions and over each element's atoms. What remains at 0 K is zero-point motion.

#### The strongest X-ray line, worked through

For 2 0 0, d = 2.8834 Å, so 2θ = 30.99° and sin θ/λ = 0.1734 per Å. Each element's sum is over its atoms in the calculated cell of 40, and holds their phases and thermal factors.

| Element | f (electrons) | Sum, real part | Imaginary part |
| --- | --- | --- | --- |
| F | 7.17 | −4.680 | −0.901 |
| K | 14.53 | 7.320 | 0.181 |
| Mn | 19.92 | 0.867 | −0.460 |
| Co | 22.03 | 1.850 | 0.494 |
| Cu | 24.51 | 1.917 | −0.138 |
| Zn | 25.24 | 1.930 | 0.303 |
| Pt | 68.45 | 0.978 | −0.076 |

Adding f times each sum gives |F| = 293.6 electrons. The line's strength is |F|² times the number of equivalent reflections, 2, times the Lorentz and polarisation factor (1 + cos²2θ)/(sin²θ·cos θ) = 25.2. Neutrons have the same form without the factor 1 + cos²2θ.

#### Lines

From 2θ = 3.1° to 70°, 240 distinct reflections reach 1% of the strongest for X-rays or for neutrons. These are the 150 strongest. Reflections that overlap are listed apart.

| h k l | d (Å) | 2θ (°) | Equivalents | X-ray F (electrons) | X-ray strength (strongest = 100) | Neutron F (fm) | Neutron strength (strongest = 100) |
| --- | --- | --- | --- | --- | --- | --- | --- |
| 0 0 1 | 11.5668 | 7.64 | 2 | 39.6 | 32.3 | 6.3 | 3.5 |
| 0 1 0 | 7.7445 | 11.42 | 2 | 36.1 | 11.9 | 12.4 | 6.1 |
| 0 1 −1 | 7.7420 | 11.42 | 2 | 36.0 | 11.9 | 12.3 | 5.9 |
| 0 0 2 | 5.7834 | 15.31 | 2 | 46.6 | 11.0 | 9.8 | 2.1 |
| 1 0 0 | 5.7667 | 15.35 | 2 | 51.2 | 13.1 | 12.4 | 3.4 |
| 0 1 1 | 5.6245 | 15.74 | 2 | 47.8 | 10.9 | 9.5 | 1.9 |
| 0 1 −2 | 5.6216 | 15.75 | 2 | 48.0 | 11.0 | 9.6 | 1.9 |
| 1 0 −1 | 5.2219 | 16.97 | 2 | 61.5 | 15.5 | 12.8 | 3.0 |
| 1 0 1 | 5.1020 | 17.37 | 2 | 37.1 | 5.4 | 6.3 | 0.7 |
| 1 −1 0 | 4.6563 | 19.04 | 2 | 56.1 | 10.2 | 11.1 | 1.8 |
| 1 1 −1 | 4.6373 | 19.12 | 2 | 55.1 | 9.7 | 10.7 | 1.6 |
| 1 −1 1 | 4.6124 | 19.23 | 2 | 43.2 | 5.9 | 9.6 | 1.3 |
| 1 1 0 | 4.5950 | 19.30 | 2 | 44.9 | 6.3 | 10.5 | 1.5 |
| 1 0 −2 | 4.1443 | 21.42 | 2 | 173.7 | 76.3 | 47.1 | 25.1 |
| 0 2 −1 | 4.1086 | 21.61 | 2 | 183.7 | 83.8 | 52.0 | 30.2 |
| −1 1 1 | 4.0760 | 21.79 | 2 | 52.4 | 6.7 | 10.8 | 1.3 |
| 1 1 −2 | 4.0626 | 21.86 | 2 | 50.7 | 6.2 | 10.9 | 1.3 |
| 0 1 2 | 4.0325 | 22.03 | 2 | 50.4 | 6.1 | 8.1 | 0.7 |
| 0 1 −3 | 4.0307 | 22.03 | 2 | 49.2 | 5.8 | 7.9 | 0.7 |
| 1 0 2 | 4.0255 | 22.06 | 2 | 176.3 | 74.0 | 47.9 | 24.6 |
| 1 −1 2 | 3.9892 | 22.27 | 2 | 42.4 | 4.2 | 11.3 | 1.3 |
| 1 1 1 | 3.9786 | 22.33 | 2 | 40.9 | 3.9 | 11.1 | 1.3 |
| 0 2 0 | 3.8723 | 22.95 | 2 | 43.5 | 4.1 | 8.1 | 0.7 |
| 0 2 −2 | 3.8710 | 22.96 | 2 | 43.8 | 4.2 | 8.6 | 0.7 |
| 0 0 3 | 3.8556 | 23.05 | 2 | 53.3 | 6.2 | 7.4 | 0.5 |
| 1 −2 1 | 3.3531 | 26.56 | 2 | 49.2 | 3.9 | 11.5 | 1.0 |
| 0 2 1 | 3.3503 | 26.59 | 2 | 43.2 | 3.0 | 9.1 | 0.6 |
| 0 2 −3 | 3.3486 | 26.60 | 2 | 43.5 | 3.0 | 9.1 | 0.6 |
| 1 2 −1 | 3.3393 | 26.67 | 2 | 50.3 | 4.0 | 12.5 | 1.2 |
| 1 −1 3 | 3.2683 | 27.26 | 2 | 44.3 | 3.0 | 11.3 | 0.9 |
| 1 1 2 | 3.2628 | 27.31 | 2 | 41.2 | 2.6 | 11.7 | 1.0 |
| 1 −2 0 | 3.2355 | 27.55 | 2 | 68.6 | 7.0 | 7.6 | 0.4 |
| 1 2 −2 | 3.2225 | 27.66 | 2 | 65.5 | 6.4 | 7.0 | 0.3 |
| 1 0 3 | 3.1630 | 28.19 | 2 | 48.0 | 3.3 | 9.5 | 0.6 |
| 0 1 3 | 3.0667 | 29.10 | 2 | 38.9 | 2.0 | 10.3 | 0.7 |
| −1 2 1 | 2.9229 | 30.56 | 2 | 276.3 | 91.3 | 19.4 | 2.2 |
| 1 2 −3 | 2.9127 | 30.67 | 2 | 275.4 | 90.0 | 18.5 | 1.9 |
| 0 0 4 | 2.8917 | 30.90 | 2 | 286.6 | 95.9 | 24.9 | 3.5 |
| 2 0 0 | 2.8834 | 30.99 | 2 | 293.6 | 100.0 | 37.0 | 7.7 |
| 1 −2 3 | 2.8793 | 31.04 | 2 | 275.6 | 87.8 | 17.2 | 1.7 |
| 1 2 1 | 2.8715 | 31.12 | 2 | 277.4 | 88.5 | 18.0 | 1.8 |
| 2 0 −1 | 2.8170 | 31.74 | 2 | 20.9 | 0.5 | 25.2 | 3.4 |
| 2 0 1 | 2.7789 | 32.19 | 2 | 96.3 | 9.9 | 20.8 | 2.3 |
| 0 3 −1 | 2.7203 | 32.90 | 2 | 46.2 | 2.2 | 14.3 | 1.0 |
| 0 3 −2 | 2.7199 | 32.90 | 2 | 47.6 | 2.3 | 13.5 | 0.9 |
| 2 −1 0 | 2.7145 | 32.97 | 2 | 49.4 | 2.5 | 17.3 | 1.5 |
| 2 1 −1 | 2.7071 | 33.06 | 2 | 50.2 | 2.5 | 16.8 | 1.4 |
| 2 −1 1 | 2.6971 | 33.19 | 2 | 53.7 | 2.9 | 7.0 | 0.2 |
| 2 1 0 | 2.6900 | 33.28 | 2 | 55.5 | 3.1 | 6.7 | 0.2 |
| 1 −1 4 | 2.6789 | 33.42 | 2 | 54.0 | 2.9 | 17.3 | 1.5 |
| 1 1 3 | 2.6761 | 33.46 | 2 | 57.9 | 3.3 | 20.6 | 2.1 |
| 2 0 −2 | 2.6109 | 34.32 | 2 | 92.9 | 8.0 | 43.0 | 8.6 |
| −2 1 1 | 2.5914 | 34.58 | 2 | 77.6 | 5.5 | 40.1 | 7.3 |
| 2 1 −2 | 2.5848 | 34.68 | 2 | 74.0 | 5.0 | 37.7 | 6.5 |
| 1 0 4 | 2.5553 | 35.09 | 2 | 70.0 | 4.3 | 32.4 | 4.7 |
| 1 −2 4 | 2.5087 | 35.76 | 2 | 56.3 | 2.7 | 9.9 | 0.4 |
| 1 2 2 | 2.5039 | 35.83 | 2 | 54.6 | 2.5 | 10.6 | 0.5 |
| 1 −3 1 | 2.4677 | 36.38 | 2 | 54.6 | 2.4 | 14.1 | 0.8 |
| 1 −3 2 | 2.4609 | 36.48 | 2 | 50.6 | 2.1 | 14.3 | 0.9 |
| 1 3 −2 | 2.4592 | 36.51 | 2 | 53.9 | 2.4 | 14.4 | 0.9 |
| −2 1 2 | 2.3766 | 37.82 | 2 | 66.4 | 3.3 | 18.7 | 1.3 |
| 2 1 −3 | 2.3713 | 37.91 | 2 | 64.7 | 3.1 | 18.1 | 1.3 |
| 0 2 3 | 2.3653 | 38.01 | 2 | 23.5 | 0.4 | 109.7 | 46.3 |
| 2 −2 1 | 2.3650 | 38.02 | 2 | 8.0 | 0.0 | 91.9 | 32.5 |
| 0 2 −5 | 2.3642 | 38.03 | 2 | 24.1 | 0.4 | 110.3 | 46.8 |
| 2 2 −1 | 2.3554 | 38.18 | 2 | 9.8 | 0.1 | 94.4 | 34.0 |
| 1 −3 3 | 2.3506 | 38.26 | 2 | 17.9 | 0.2 | 23.0 | 2.0 |
| 2 0 −3 | 2.3420 | 38.41 | 2 | 106.5 | 8.2 | 26.8 | 2.7 |
| 2 −2 0 | 2.3281 | 38.64 | 2 | 82.6 | 4.9 | 55.7 | 11.6 |
| 2 2 −2 | 2.3187 | 38.81 | 2 | 78.7 | 4.4 | 52.9 | 10.4 |
| −1 1 4 | 2.2817 | 39.46 | 2 | 54.7 | 2.0 | 10.8 | 0.4 |
| 2 0 3 | 2.2775 | 39.54 | 2 | 26.3 | 0.5 | 24.9 | 2.2 |
| 1 −1 5 | 2.2359 | 40.30 | 2 | 55.2 | 2.0 | 21.2 | 1.6 |
| 1 1 4 | 2.2344 | 40.33 | 2 | 59.8 | 2.3 | 24.5 | 2.1 |
| −2 2 1 | 2.2078 | 40.84 | 2 | 71.2 | 3.2 | 33.4 | 3.8 |
| 2 2 −3 | 2.1995 | 41.00 | 2 | 72.4 | 3.3 | 34.9 | 4.1 |
| 1 −3 4 | 2.1730 | 41.52 | 2 | 16.0 | 0.2 | 25.0 | 2.1 |
| 1 −2 5 | 2.1713 | 41.56 | 2 | 64.8 | 2.6 | 31.5 | 3.3 |
| 1 0 −5 | 2.1689 | 41.61 | 2 | 74.8 | 3.4 | 26.7 | 2.3 |
| 1 2 3 | 2.1684 | 41.62 | 2 | 64.5 | 2.5 | 30.8 | 3.1 |
| −2 1 3 | 2.1313 | 42.38 | 2 | 21.6 | 0.3 | 30.6 | 3.0 |
| 2 1 −4 | 2.1274 | 42.46 | 2 | 22.8 | 0.3 | 29.7 | 2.8 |
| 2 0 −4 | 2.0721 | 43.65 | 2 | 369.6 | 74.6 | 149.5 | 67.1 |
| 0 4 −2 | 2.0543 | 44.04 | 2 | 418.0 | 93.5 | 183.9 | 100.0 |
| 0 2 4 | 2.0162 | 44.92 | 2 | 55.8 | 1.6 | 29.7 | 2.5 |
| 0 2 −6 | 2.0154 | 44.94 | 2 | 53.4 | 1.5 | 27.3 | 2.1 |
| 2 0 4 | 2.0127 | 45.00 | 2 | 397.9 | 80.7 | 171.0 | 83.3 |
| 2 −3 2 | 1.9794 | 45.80 | 2 | 65.4 | 2.1 | 8.0 | 0.2 |
| 2 −3 0 | 1.9367 | 46.87 | 2 | 61.8 | 1.8 | 38.5 | 3.9 |
| 2 3 −3 | 1.9284 | 47.09 | 2 | 59.6 | 1.6 | 36.2 | 3.4 |
| −1 2 4 | 1.9198 | 47.31 | 2 | 76.9 | 2.7 | 16.8 | 0.7 |
| 1 2 −6 | 1.9164 | 47.40 | 2 | 73.5 | 2.5 | 16.1 | 0.7 |
| −2 1 4 | 1.8960 | 47.94 | 2 | 10.4 | 0.0 | 33.5 | 2.9 |
| 2 1 −5 | 1.8931 | 48.02 | 2 | 10.5 | 0.0 | 33.9 | 2.9 |
| −2 2 3 | 1.8528 | 49.13 | 2 | 120.2 | 6.0 | 30.3 | 2.2 |
| 2 2 −5 | 1.8476 | 49.28 | 2 | 121.4 | 6.1 | 31.4 | 2.4 |
| 1 0 −6 | 1.8445 | 49.37 | 2 | 150.9 | 9.4 | 58.8 | 8.4 |
| 1 −4 0 | 1.8432 | 49.41 | 2 | 146.0 | 8.8 | 48.2 | 5.6 |
| 3 0 −2 | 1.8402 | 49.49 | 2 | 134.4 | 7.4 | 46.4 | 5.2 |
| 1 4 −4 | 1.8380 | 49.55 | 2 | 144.6 | 8.6 | 47.0 | 5.3 |
| 1 −4 4 | 1.8318 | 49.73 | 2 | 145.8 | 8.6 | 46.6 | 5.2 |
| 2 0 −5 | 1.8306 | 49.77 | 2 | 62.9 | 1.6 | 48.8 | 5.7 |
| 1 4 0 | 1.8278 | 49.85 | 2 | 146.8 | 8.7 | 47.9 | 5.5 |
| 1 0 6 | 1.8126 | 50.30 | 2 | 149.2 | 8.8 | 53.4 | 6.7 |
| 2 −2 5 | 1.8094 | 50.39 | 2 | 136.8 | 7.4 | 40.5 | 3.9 |
| 3 0 2 | 1.8085 | 50.42 | 2 | 146.1 | 8.4 | 55.0 | 7.1 |
| 2 2 3 | 1.8056 | 50.51 | 2 | 137.4 | 7.4 | 41.4 | 4.0 |
| 3 −2 0 | 1.7313 | 52.84 | 2 | 84.4 | 2.5 | 7.2 | 0.1 |
| 3 2 −2 | 1.7255 | 53.03 | 2 | 84.1 | 2.5 | 8.4 | 0.2 |
| −1 2 5 | 1.6839 | 54.44 | 2 | 229.2 | 17.4 | 38.2 | 3.0 |
| −3 2 1 | 1.6822 | 54.51 | 2 | 207.8 | 14.2 | 28.8 | 1.7 |
| 1 2 −7 | 1.6816 | 54.53 | 2 | 230.3 | 17.5 | 39.1 | 3.2 |
| 3 2 −3 | 1.6767 | 54.70 | 2 | 210.3 | 14.5 | 30.1 | 1.9 |
| 2 −4 2 | 1.6766 | 54.70 | 2 | 227.7 | 17.0 | 38.4 | 3.0 |
| 0 4 2 | 1.6751 | 54.75 | 2 | 225.5 | 16.6 | 27.8 | 1.6 |
| 0 4 −6 | 1.6743 | 54.78 | 2 | 224.9 | 16.5 | 27.4 | 1.5 |
| 2 4 −2 | 1.6697 | 54.95 | 2 | 228.3 | 16.9 | 36.8 | 2.8 |
| 1 −2 7 | 1.6589 | 55.34 | 2 | 227.0 | 16.4 | 29.4 | 1.7 |
| 1 2 5 | 1.6578 | 55.38 | 2 | 227.3 | 16.4 | 29.1 | 1.7 |
| 3 −2 3 | 1.6576 | 55.38 | 2 | 217.8 | 15.1 | 33.9 | 2.3 |
| 3 2 1 | 1.6528 | 55.56 | 2 | 218.8 | 15.1 | 33.3 | 2.2 |
| 2 −4 0 | 1.6178 | 56.87 | 2 | 71.7 | 1.5 | 38.4 | 2.9 |
| 2 4 −4 | 1.6112 | 57.12 | 2 | 72.9 | 1.6 | 41.6 | 3.3 |
| 3 −2 4 | 1.5734 | 58.63 | 2 | 85.2 | 2.0 | 20.9 | 0.8 |
| −2 4 2 | 1.4614 | 63.62 | 2 | 277.0 | 17.9 | 134.0 | 29.3 |
| 2 4 −6 | 1.4563 | 63.87 | 2 | 282.9 | 18.5 | 139.6 | 31.7 |
| 0 0 8 | 1.4458 | 64.39 | 2 | 298.7 | 20.3 | 151.3 | 36.7 |
| 4 0 0 | 1.4417 | 64.59 | 2 | 249.7 | 14.1 | 116.3 | 21.6 |
| 2 −4 6 | 1.4396 | 64.70 | 2 | 298.7 | 20.1 | 154.2 | 37.9 |
| 2 4 2 | 1.4358 | 64.89 | 2 | 303.4 | 20.6 | 157.9 | 39.6 |
| 4 0 −1 | 1.4358 | 64.89 | 2 | 67.5 | 1.0 | 53.0 | 4.5 |
| 4 −1 1 | 1.4159 | 65.92 | 2 | 15.6 | 0.1 | 49.4 | 3.8 |
| 4 1 0 | 1.4138 | 66.03 | 2 | 15.9 | 0.1 | 47.8 | 3.5 |
| 2 −5 1 | 1.4103 | 66.21 | 2 | 60.5 | 0.8 | 36.7 | 2.1 |
| 4 0 2 | 1.3894 | 67.34 | 2 | 74.4 | 1.1 | 38.3 | 2.2 |
| 3 0 −6 | 1.3814 | 67.78 | 2 | 98.7 | 2.0 | 30.7 | 1.4 |
| −1 4 4 | 1.3738 | 68.21 | 2 | 126.7 | 3.2 | 55.0 | 4.5 |
| 3 −4 0 | 1.3737 | 68.22 | 2 | 115.3 | 2.7 | 44.6 | 2.9 |
| 1 4 −8 | 1.3712 | 68.36 | 2 | 128.8 | 3.3 | 58.0 | 5.0 |
| 0 6 −3 | 1.3695 | 68.45 | 2 | 123.3 | 3.0 | 41.9 | 2.6 |
| −2 4 3 | 1.3688 | 68.49 | 2 | 44.8 | 0.4 | 45.7 | 3.1 |
| 3 4 −4 | 1.3678 | 68.55 | 2 | 117.1 | 2.7 | 47.8 | 3.4 |
| 2 4 −7 | 1.3645 | 68.74 | 2 | 37.6 | 0.3 | 40.5 | 2.4 |
| 0 2 7 | 1.3641 | 68.76 | 2 | 113.5 | 2.5 | 37.9 | 2.1 |
| 0 2 −9 | 1.3636 | 68.79 | 2 | 113.9 | 2.6 | 38.4 | 2.2 |
| 4 0 −3 | 1.3634 | 68.80 | 2 | 120.0 | 2.8 | 57.5 | 4.8 |
| 3 −4 4 | 1.3601 | 68.99 | 2 | 125.0 | 3.1 | 53.8 | 4.2 |
| 1 −4 8 | 1.3598 | 69.01 | 2 | 128.8 | 3.3 | 53.5 | 4.2 |
| 1 4 4 | 1.3586 | 69.08 | 2 | 127.3 | 3.2 | 51.9 | 3.9 |
| 3 4 0 | 1.3548 | 69.30 | 2 | 123.7 | 3.0 | 52.7 | 4.0 |

### Limits

As a test, six supercells were drawn from the harmonic phonons' own distribution of displacements, with zero-point motion. This is the rms force that the harmonic constants miss in them, as a share of the whole, at the first of 100, 300 and 600 K where it passes 40%. The test's supercell is smaller than the phonons', and has harmonic constants of its own. A large share need not shift an element's mean frequency much.

| T (K) | All atoms of S492 | F | K | Mn | Co | Cu | Zn | Pt |
| --- | --- | --- | --- | --- | --- | --- | --- | --- |
| 300 | 37% | 37% | 51% | 31% | 31% | 30% | 35% | 24% |
| 600 | 55% | 56% | 74% | 46% | 39% | 45% | 41% | 33% |

Texture, absorption, anomalous scattering and diffuse scattering are left out. The peaks' angles have no error bar, since the learned potential's relaxed structure is too far from DFT's for their lines to be compared. The neutron pattern is the nuclei's alone, with no magnetic lines. For these phonons DFT's structure of S492 was relaxed afresh in the learned potential, which changed it by 3.7% in volume and up to 0.59 Å in an atom's place. Only the thermal motion and expansion come from the result, which can differ from the search's structure too. In S492 55% of the rms force at 600 K isn't harmonic, so its values at that temperature and above are rough. For K in S492 51% of the rms force isn't harmonic at 300 K, so that element's motion is rough from there. No separate long-range electric term is added to the phonons, so the splitting of longitudinal from transverse optical modes is missing at Γ and rough near it. Fluorescence from Co and Mn would raise the background at this wavelength (copper Kα₁).

## Local structure and the atoms' vibrations of polymorph S492

The phonons here are calculated in the learned interatomic potential that was used for the structure search.

Total scattering and X-ray absorption fine structure see distances between atoms, blurred by vibration. Neighbours tend to move together, so the blur is less than their separate motions would give. For two atoms joined by the unit vector d, the mean square relative displacement is σ² = d·U₁·d + d·U₂·d − 2⟨(d·u₁)(d·u₂)⟩, where U is an atom's own mean square displacement and the last term is summed over all the phonons with their phases.

### Polymorph S492

The phonons are the learned potential's, from a supercell of 3120 atoms and a mesh of 10×8×6 wave vectors. Distances are those of its static structure, with no thermal expansion.

#### Near contacts

Each row is a set of contacts that symmetry makes equal, in the first shell of its two elements. Two elements are listed if their shortest distance is within 1.25 times the larger of their nearest-neighbour distances. A shell ends at the widest gap in their distances that begins within 1.35 times the shortest. σ² is in Å². The last column is the share of the two atoms' separate motion at 300 K that their moving together removes.

| Pair | Length (Å) | In the primitive cell | σ² at 20 K | σ² at 100 K | σ² at 200 K | σ² at 300 K | σ² at 450 K | σ² at 600 K | Correlation |
| --- | --- | --- | --- | --- | --- | --- | --- | --- | --- |
| K–F | 2.574 | 1 | 0.0056 | 0.0064 | 0.0092 | 0.0126 | 0.0181 | 0.0237 | 61% |
| K–F | 2.579 | 1 | 0.0057 | 0.0066 | 0.0095 | 0.0130 | 0.0187 | 0.0245 | 61% |
| K–F | 2.604 | 1 | 0.0062 | 0.0074 | 0.0109 | 0.0151 | 0.0218 | 0.0286 | 55% |
| K–F | 2.621 | 1 | 0.0064 | 0.0076 | 0.0114 | 0.0159 | 0.0230 | 0.0303 | 51% |
| K–F | 2.636 | 1 | 0.0077 | 0.0100 | 0.0158 | 0.0225 | 0.0329 | 0.0435 | 63% |
| K–F | 2.655 | 1 | 0.0076 | 0.0100 | 0.0159 | 0.0225 | 0.0330 | 0.0435 | 64% |
| K–F | 2.665 | 1 | 0.0078 | 0.0106 | 0.0172 | 0.0246 | 0.0360 | 0.0476 | 61% |
| K–F | 2.672 | 1 | 0.0085 | 0.0119 | 0.0196 | 0.0282 | 0.0414 | 0.0548 | 50% |
| K–F | 2.680 | 1 | 0.0078 | 0.0102 | 0.0164 | 0.0233 | 0.0341 | 0.0451 | 55% |
| K–F | 2.696 | 1 | 0.0073 | 0.0095 | 0.0151 | 0.0214 | 0.0312 | 0.0412 | 46% |
| K–F | 2.700 | 1 | 0.0074 | 0.0097 | 0.0154 | 0.0218 | 0.0319 | 0.0421 | 48% |
| K–F | 2.707 | 1 | 0.0083 | 0.0114 | 0.0186 | 0.0267 | 0.0392 | 0.0519 | 47% |
| K–F | 2.715 | 1 | 0.0080 | 0.0110 | 0.0180 | 0.0258 | 0.0378 | 0.0500 | 45% |
| K–F | 2.720 | 1 | 0.0078 | 0.0103 | 0.0165 | 0.0234 | 0.0343 | 0.0453 | 54% |
| K–F | 2.736 | 1 | 0.0084 | 0.0119 | 0.0198 | 0.0284 | 0.0417 | 0.0552 | 40% |
| K–F | 2.738 | 1 | 0.0078 | 0.0102 | 0.0164 | 0.0233 | 0.0341 | 0.0451 | 36% |
| K–F | 2.748 | 1 | 0.0088 | 0.0132 | 0.0223 | 0.0321 | 0.0473 | 0.0627 | 35% |
| K–F | 2.748 | 1 | 0.0088 | 0.0123 | 0.0203 | 0.0292 | 0.0430 | 0.0569 | 39% |
| K–F | 2.751 | 1 | 0.0079 | 0.0105 | 0.0169 | 0.0241 | 0.0353 | 0.0466 | 33% |
| K–F | 2.760 | 1 | 0.0089 | 0.0124 | 0.0206 | 0.0297 | 0.0436 | 0.0578 | 36% |
| K–F | 2.763 | 1 | 0.0080 | 0.0108 | 0.0176 | 0.0251 | 0.0368 | 0.0486 | 27% |
| K–F | 2.770 | 1 | 0.0087 | 0.0125 | 0.0208 | 0.0300 | 0.0441 | 0.0585 | 44% |
| K–F | 2.773 | 1 | 0.0084 | 0.0114 | 0.0187 | 0.0268 | 0.0393 | 0.0520 | 28% |
| K–F | 2.774 | 1 | 0.0085 | 0.0121 | 0.0201 | 0.0289 | 0.0425 | 0.0563 | 23% |
| K–F | 2.776 | 1 | 0.0081 | 0.0110 | 0.0178 | 0.0255 | 0.0374 | 0.0495 | 30% |
| K–F | 2.796 | 1 | 0.0093 | 0.0148 | 0.0254 | 0.0369 | 0.0544 | 0.0722 | 28% |
| K–F | 2.796 | 1 | 0.0084 | 0.0117 | 0.0192 | 0.0276 | 0.0406 | 0.0537 | 26% |
| K–F | 2.803 | 1 | 0.0098 | 0.0150 | 0.0258 | 0.0375 | 0.0553 | 0.0734 | 30% |
| K–F | 2.805 | 1 | 0.0087 | 0.0124 | 0.0206 | 0.0296 | 0.0435 | 0.0576 | 21% |
| K–F | 2.808 | 1 | 0.0088 | 0.0123 | 0.0204 | 0.0293 | 0.0431 | 0.0571 | 25% |
| K–F | 2.809 | 1 | 0.0088 | 0.0121 | 0.0200 | 0.0287 | 0.0422 | 0.0558 | 25% |
| K–F | 2.812 | 1 | 0.0089 | 0.0127 | 0.0213 | 0.0306 | 0.0451 | 0.0597 | 24% |
| K–F | 2.816 | 1 | 0.0093 | 0.0140 | 0.0237 | 0.0343 | 0.0506 | 0.0671 | 20% |
| K–F | 2.819 | 1 | 0.0100 | 0.0161 | 0.0280 | 0.0407 | 0.0603 | 0.0799 | 21% |
| K–F | 2.826 | 1 | 0.0085 | 0.0122 | 0.0203 | 0.0291 | 0.0428 | 0.0567 | 19% |
| K–F | 2.827 | 1 | 0.0097 | 0.0149 | 0.0255 | 0.0370 | 0.0546 | 0.0724 | 40% |
| K–F | 2.829 | 1 | 0.0088 | 0.0124 | 0.0206 | 0.0297 | 0.0437 | 0.0578 | 21% |
| K–F | 2.834 | 1 | 0.0092 | 0.0130 | 0.0218 | 0.0314 | 0.0462 | 0.0613 | 19% |
| K–F | 2.834 | 1 | 0.0093 | 0.0137 | 0.0231 | 0.0334 | 0.0492 | 0.0651 | 20% |
| K–F | 2.839 | 1 | 0.0099 | 0.0151 | 0.0259 | 0.0375 | 0.0554 | 0.0734 | 29% |
| K–F | 2.843 | 1 | 0.0099 | 0.0149 | 0.0256 | 0.0371 | 0.0547 | 0.0726 | 26% |
| K–F | 2.846 | 1 | 0.0102 | 0.0165 | 0.0288 | 0.0419 | 0.0621 | 0.0823 | 8% |
| K–F | 2.846 | 1 | 0.0101 | 0.0153 | 0.0263 | 0.0382 | 0.0564 | 0.0747 | 28% |
| K–F | 2.847 | 1 | 0.0095 | 0.0141 | 0.0239 | 0.0346 | 0.0510 | 0.0675 | 17% |
| K–F | 2.848 | 1 | 0.0102 | 0.0162 | 0.0282 | 0.0410 | 0.0606 | 0.0804 | 22% |
| K–F | 2.848 | 1 | 0.0095 | 0.0139 | 0.0235 | 0.0339 | 0.0500 | 0.0663 | 21% |
| K–F | 2.859 | 1 | 0.0093 | 0.0138 | 0.0235 | 0.0340 | 0.0501 | 0.0664 | 16% |
| K–F | 2.871 | 1 | 0.0104 | 0.0166 | 0.0289 | 0.0421 | 0.0622 | 0.0826 | 17% |
| K–F | 2.878 | 1 | 0.0106 | 0.0180 | 0.0318 | 0.0464 | 0.0687 | 0.0912 | 14% |
| K–F | 2.892 | 1 | 0.0111 | 0.0188 | 0.0333 | 0.0487 | 0.0723 | 0.0959 | 25% |
| K–F | 2.895 | 1 | 0.0112 | 0.0187 | 0.0332 | 0.0485 | 0.0718 | 0.0954 | 13% |
| K–F | 2.897 | 1 | 0.0107 | 0.0175 | 0.0306 | 0.0447 | 0.0661 | 0.0878 | 10% |
| K–F | 2.897 | 1 | 0.0088 | 0.0131 | 0.0220 | 0.0318 | 0.0468 | 0.0620 | 9% |
| K–F | 2.897 | 1 | 0.0094 | 0.0142 | 0.0242 | 0.0350 | 0.0516 | 0.0684 | 11% |
| K–F | 2.902 | 1 | 0.0105 | 0.0164 | 0.0284 | 0.0414 | 0.0612 | 0.0812 | 12% |
| K–F | 2.902 | 1 | 0.0106 | 0.0173 | 0.0303 | 0.0442 | 0.0655 | 0.0869 | 11% |
| K–F | 2.906 | 1 | 0.0112 | 0.0197 | 0.0350 | 0.0512 | 0.0760 | 0.1009 | −3% |
| K–F | 2.911 | 1 | 0.0105 | 0.0168 | 0.0292 | 0.0426 | 0.0630 | 0.0835 | 13% |
| K–F | 2.919 | 1 | 0.0106 | 0.0174 | 0.0304 | 0.0444 | 0.0657 | 0.0872 | 2% |
| K–F | 2.923 | 1 | 0.0106 | 0.0171 | 0.0299 | 0.0435 | 0.0644 | 0.0855 | 5% |
| K–F | 2.934 | 1 | 0.0112 | 0.0185 | 0.0326 | 0.0476 | 0.0705 | 0.0936 | 12% |
| K–F | 2.936 | 1 | 0.0104 | 0.0163 | 0.0283 | 0.0412 | 0.0609 | 0.0808 | 9% |
| K–F | 2.936 | 1 | 0.0109 | 0.0180 | 0.0318 | 0.0464 | 0.0687 | 0.0912 | 6% |
| K–F | 2.938 | 1 | 0.0099 | 0.0150 | 0.0258 | 0.0375 | 0.0553 | 0.0734 | 7% |
| K–F | 2.941 | 1 | 0.0111 | 0.0186 | 0.0328 | 0.0479 | 0.0710 | 0.0943 | 4% |
| K–F | 2.943 | 1 | 0.0108 | 0.0177 | 0.0311 | 0.0454 | 0.0673 | 0.0893 | 10% |
| K–F | 2.948 | 1 | 0.0116 | 0.0203 | 0.0362 | 0.0530 | 0.0786 | 0.1045 | 4% |
| K–F | 2.949 | 1 | 0.0096 | 0.0152 | 0.0261 | 0.0379 | 0.0560 | 0.0742 | 1% |
| K–F | 2.984 | 1 | 0.0118 | 0.0207 | 0.0370 | 0.0542 | 0.0804 | 0.1069 | −3% |
| K–F | 2.985 | 1 | 0.0103 | 0.0169 | 0.0295 | 0.0430 | 0.0637 | 0.0845 | 0% |
| K–F | 2.994 | 1 | 0.0115 | 0.0198 | 0.0352 | 0.0515 | 0.0764 | 0.1015 | 3% |
| K–F | 3.002 | 1 | 0.0118 | 0.0209 | 0.0374 | 0.0549 | 0.0814 | 0.1082 | −2% |
| K–F | 3.002 | 1 | 0.0117 | 0.0207 | 0.0371 | 0.0544 | 0.0807 | 0.1072 | −2% |
| K–F | 3.018 | 1 | 0.0131 | 0.0259 | 0.0475 | 0.0700 | 0.1041 | 0.1384 | −17% |
| K–F | 3.018 | 1 | 0.0108 | 0.0178 | 0.0314 | 0.0457 | 0.0678 | 0.0899 | −3% |
| K–F | 3.030 | 1 | 0.0113 | 0.0197 | 0.0352 | 0.0515 | 0.0763 | 0.1013 | −6% |
| K–F | 3.039 | 1 | 0.0118 | 0.0211 | 0.0379 | 0.0556 | 0.0826 | 0.1097 | −5% |
| K–F | 3.045 | 1 | 0.0105 | 0.0185 | 0.0327 | 0.0478 | 0.0709 | 0.0941 | 0% |
| K–F | 3.047 | 1 | 0.0102 | 0.0173 | 0.0304 | 0.0444 | 0.0657 | 0.0871 | 0% |
| K–F | 3.092 | 1 | 0.0138 | 0.0277 | 0.0509 | 0.0751 | 0.1118 | 0.1486 | −22% |
| K–F | 3.129 | 1 | 0.0148 | 0.0332 | 0.0621 | 0.0919 | 0.1369 | 0.1822 | −26% |
| K–F | 3.157 | 1 | 0.0153 | 0.0351 | 0.0658 | 0.0974 | 0.1453 | 0.1933 | −32% |
| K–F | 3.215 | 1 | 0.0121 | 0.0238 | 0.0434 | 0.0638 | 0.0949 | 0.1261 | 4% |
| K–F | 3.219 | 1 | 0.0120 | 0.0235 | 0.0427 | 0.0628 | 0.0933 | 0.1241 | 6% |
| K–F | 3.250 | 1 | 0.0147 | 0.0334 | 0.0624 | 0.0924 | 0.1377 | 0.1831 | −28% |
| K–F | 3.276 | 1 | 0.0149 | 0.0342 | 0.0641 | 0.0949 | 0.1415 | 0.1883 | −33% |
| K–F | 3.319 | 1 | 0.0126 | 0.0236 | 0.0428 | 0.0629 | 0.0935 | 0.1243 | −3% |
| K–F | 3.426 | 1 | 0.0126 | 0.0248 | 0.0452 | 0.0666 | 0.0990 | 0.1316 | −12% |
| Mn–F | 1.965 | 1 | 0.0025 | 0.0026 | 0.0028 | 0.0033 | 0.0042 | 0.0052 | 81% |
| Mn–F | 2.088 | 1 | 0.0032 | 0.0034 | 0.0042 | 0.0052 | 0.0071 | 0.0092 | 65% |
| Mn–F | 2.093 | 1 | 0.0032 | 0.0035 | 0.0043 | 0.0055 | 0.0075 | 0.0096 | 66% |
| Mn–F | 2.107 | 1 | 0.0033 | 0.0035 | 0.0043 | 0.0055 | 0.0076 | 0.0098 | 68% |
| Mn–F | 2.130 | 1 | 0.0034 | 0.0038 | 0.0048 | 0.0062 | 0.0086 | 0.0112 | 55% |
| Mn–F | 2.141 | 1 | 0.0035 | 0.0039 | 0.0050 | 0.0065 | 0.0091 | 0.0118 | 53% |
| Co–F | 1.917 | 1 | 0.0025 | 0.0026 | 0.0028 | 0.0033 | 0.0042 | 0.0053 | 80% |
| Co–F | 2.011 | 1 | 0.0030 | 0.0031 | 0.0037 | 0.0046 | 0.0062 | 0.0080 | 62% |
| Co–F | 2.015 | 1 | 0.0030 | 0.0032 | 0.0038 | 0.0047 | 0.0064 | 0.0081 | 66% |
| Co–F | 2.025 | 1 | 0.0031 | 0.0033 | 0.0040 | 0.0050 | 0.0068 | 0.0087 | 69% |
| Co–F | 2.031 | 1 | 0.0032 | 0.0033 | 0.0040 | 0.0051 | 0.0069 | 0.0089 | 60% |
| Co–F | 2.032 | 1 | 0.0032 | 0.0034 | 0.0042 | 0.0053 | 0.0072 | 0.0093 | 67% |
| Co–F | 2.033 | 1 | 0.0031 | 0.0033 | 0.0041 | 0.0052 | 0.0070 | 0.0090 | 69% |
| Co–F | 2.046 | 1 | 0.0032 | 0.0034 | 0.0043 | 0.0054 | 0.0074 | 0.0095 | 63% |
| Co–F | 2.054 | 1 | 0.0032 | 0.0035 | 0.0043 | 0.0056 | 0.0076 | 0.0098 | 59% |
| Co–F | 2.055 | 1 | 0.0033 | 0.0035 | 0.0044 | 0.0056 | 0.0076 | 0.0098 | 62% |
| Co–F | 2.056 | 1 | 0.0031 | 0.0034 | 0.0042 | 0.0053 | 0.0073 | 0.0094 | 68% |
| Co–F | 2.061 | 1 | 0.0033 | 0.0036 | 0.0045 | 0.0058 | 0.0080 | 0.0103 | 57% |
| Cu–F | 1.895 | 1 | 0.0027 | 0.0028 | 0.0032 | 0.0038 | 0.0050 | 0.0064 | 89% |
| Cu–F | 1.898 | 1 | 0.0026 | 0.0026 | 0.0030 | 0.0036 | 0.0047 | 0.0059 | 77% |
| Cu–F | 1.902 | 1 | 0.0026 | 0.0026 | 0.0030 | 0.0035 | 0.0046 | 0.0058 | 72% |
| Cu–F | 1.904 | 1 | 0.0028 | 0.0029 | 0.0032 | 0.0039 | 0.0052 | 0.0066 | 88% |
| Cu–F | 1.907 | 1 | 0.0026 | 0.0027 | 0.0030 | 0.0036 | 0.0048 | 0.0060 | 72% |
| Cu–F | 1.932 | 1 | 0.0028 | 0.0030 | 0.0035 | 0.0043 | 0.0057 | 0.0073 | 71% |
| Cu–F | 1.976 | 1 | 0.0032 | 0.0034 | 0.0043 | 0.0055 | 0.0076 | 0.0097 | 74% |
| Cu–F | 1.979 | 1 | 0.0031 | 0.0034 | 0.0044 | 0.0056 | 0.0077 | 0.0099 | 70% |
| Cu–F | 2.174 | 1 | 0.0037 | 0.0045 | 0.0065 | 0.0087 | 0.0124 | 0.0162 | 60% |
| Cu–F | 2.184 | 1 | 0.0039 | 0.0047 | 0.0068 | 0.0093 | 0.0132 | 0.0173 | 60% |
| Cu–F | 2.191 | 1 | 0.0045 | 0.0056 | 0.0082 | 0.0113 | 0.0163 | 0.0213 | 50% |
| Zn–F | 1.930 | 1 | 0.0027 | 0.0027 | 0.0031 | 0.0038 | 0.0050 | 0.0063 | 77% |
| Zn–F | 1.968 | 1 | 0.0029 | 0.0031 | 0.0037 | 0.0047 | 0.0063 | 0.0081 | 76% |
| Zn–F | 1.975 | 1 | 0.0030 | 0.0031 | 0.0038 | 0.0047 | 0.0064 | 0.0082 | 70% |
| Zn–F | 1.978 | 1 | 0.0030 | 0.0031 | 0.0037 | 0.0046 | 0.0063 | 0.0080 | 65% |
| Zn–F | 1.984 | 1 | 0.0031 | 0.0032 | 0.0038 | 0.0048 | 0.0065 | 0.0083 | 72% |
| Zn–F | 1.988 | 1 | 0.0030 | 0.0032 | 0.0039 | 0.0049 | 0.0066 | 0.0085 | 63% |
| Zn–F | 2.006 | 1 | 0.0031 | 0.0033 | 0.0040 | 0.0051 | 0.0069 | 0.0089 | 60% |
| Zn–F | 2.014 | 1 | 0.0032 | 0.0034 | 0.0042 | 0.0054 | 0.0074 | 0.0095 | 63% |
| Zn–F | 2.027 | 1 | 0.0033 | 0.0036 | 0.0046 | 0.0059 | 0.0081 | 0.0105 | 63% |
| Zn–F | 2.031 | 1 | 0.0033 | 0.0036 | 0.0045 | 0.0058 | 0.0079 | 0.0102 | 56% |
| Zn–F | 2.078 | 1 | 0.0036 | 0.0041 | 0.0055 | 0.0072 | 0.0101 | 0.0132 | 51% |
| Pt–F | 1.965 | 1 | 0.0018 | 0.0018 | 0.0019 | 0.0021 | 0.0026 | 0.0032 | 88% |
| Pt–F | 1.966 | 1 | 0.0018 | 0.0018 | 0.0019 | 0.0021 | 0.0026 | 0.0032 | 88% |
| Pt–F | 1.979 | 1 | 0.0018 | 0.0018 | 0.0020 | 0.0022 | 0.0028 | 0.0035 | 86% |
| Pt–F | 1.983 | 1 | 0.0019 | 0.0019 | 0.0020 | 0.0023 | 0.0029 | 0.0036 | 86% |

Where a shell is narrow, a measurement sees its thermal σ² and the static variance of its lengths added together. By kind, and split at any gap of over 0.2 Å, these are:

| Pair | Contacts in the primitive cell | Mean length (Å) | Static variance (Å²) | Thermal σ² at 20 K (Å²) | At 300 K | Range of lengths (Å) | Range of σ² at 300 K |
| --- | --- | --- | --- | --- | --- | --- | --- |
| K–F | 88 | 2.877 | 0.0272 | 0.0099 | 0.0404 | 2.574 to 3.426 | 0.0126 to 0.0974 |
| Mn–F | 6 | 2.087 | 0.0033 | 0.0032 | 0.0054 | 1.965 to 2.141 | 0.0033 to 0.0065 |
| Co–F | 12 | 2.028 | 0.0014 | 0.0031 | 0.0051 | 1.917 to 2.061 | 0.0033 to 0.0058 |
| Cu–F | 11 | 1.995 | 0.0141 | 0.0031 | 0.0057 | 1.895 to 2.191 | 0.0035 to 0.0113 |
| Zn–F | 11 | 1.998 | 0.0014 | 0.0031 | 0.0052 | 1.930 to 2.078 | 0.0038 to 0.0072 |
| Pt–F | 4 | 1.973 | 0.0001 | 0.0018 | 0.0022 | 1.965 to 1.983 | 0.0021 to 0.0023 |

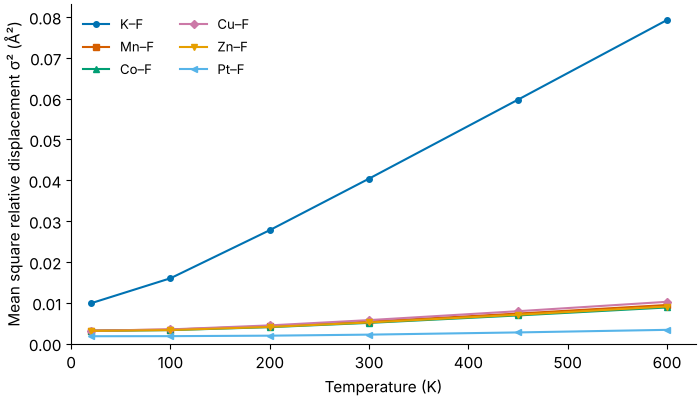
The mean σ² of each kind of near contact in S492. A stiff bond has a small value that rises slowly.

#### Pair distribution

Every pair within 13.5 Å adds a Gaussian of variance σ² at its distance. With ρᵢⱼ(r) the pairs of two elements per Å and per atom, each counted from both of its atoms, ρ the atoms per Å³ and w an element's weight, G(r) = Σ wᵢ·wⱼ·ρᵢⱼ(r)/(⟨w⟩²·r) − 4πr·ρ. Here ρ = 1/13.983. For X-rays w is taken as the atomic number, and for neutrons it is the natural element's scattering length in pymatgen's table. That length is negative for Mn, whose pairs with the other elements give negative peaks. At 300 K, in 1/Å²:

| r (Å) | X-rays | neutrons |
| --- | --- | --- |
| 1.20 | −1.08 | −1.08 |
| 1.30 | −1.17 | −1.17 |
| 1.40 | −1.26 | −1.26 |
| 1.50 | −1.35 | −1.35 |
| 1.60 | −1.44 | −1.44 |
| 1.70 | −1.52 | −1.52 |
| 1.80 | −1.25 | −1.07 |
| 1.90 | 1.48 | 1.91 |
| 2.00 | 3.81 | 2.90 |
| 2.10 | 0.48 | −0.65 |
| 2.20 | −1.23 | −1.59 |
| 2.30 | −1.84 | −1.79 |
| 2.40 | −1.88 | −1.79 |
| 2.50 | −1.52 | −1.16 |
| 2.60 | −0.81 | 0.39 |
| 2.70 | 0.04 | 2.62 |
| 2.80 | 0.57 | 4.17 |
| 2.90 | 0.36 | 3.83 |
| 3.00 | −0.48 | 1.98 |
| 3.10 | −1.36 | 0.03 |
| 3.20 | −1.71 | −1.18 |
| 3.30 | −1.07 | −1.58 |
| 3.40 | 0.55 | −1.43 |
| 3.50 | 1.97 | −1.18 |
| 3.60 | 2.18 | −1.09 |
| 3.70 | 1.88 | −0.99 |
| 3.80 | 1.40 | −0.88 |
| 3.90 | 0.69 | −0.75 |
| 4.00 | 1.35 | −0.45 |
| 4.10 | 0.77 | −0.64 |
| 4.20 | −0.77 | −0.84 |
| 4.30 | −0.84 | −0.48 |
| 4.40 | −0.13 | 0.20 |
| 4.50 | 0.46 | 0.77 |
| 4.60 | 0.55 | 0.94 |
| 4.70 | 0.29 | 0.90 |
| 4.80 | 0.00 | 1.12 |
| 4.90 | −0.31 | 1.51 |
| 5.00 | −0.77 | 1.52 |
| 5.10 | −1.42 | 0.85 |
| 5.20 | −2.15 | −0.19 |
| 5.30 | −2.63 | −1.09 |
| 5.40 | −2.37 | −1.46 |
| 5.50 | −1.31 | −1.24 |
| 5.60 | −0.23 | −0.76 |
| 5.70 | 0.67 | −0.24 |
| 5.80 | 1.14 | 0.13 |
| 5.90 | 1.00 | 0.29 |
| 6.00 | 1.06 | 0.71 |
| 6.10 | 1.40 | 1.30 |
| 6.20 | 1.44 | 1.60 |
| 6.30 | 1.02 | 1.42 |
| 6.40 | 0.41 | 0.82 |
| 6.50 | 0.36 | 0.06 |
| 6.60 | 1.10 | −0.60 |
| 6.70 | 1.63 | −1.20 |
| 6.80 | 1.14 | −1.71 |
| 6.90 | 0.26 | −1.92 |
| 7.00 | 0.02 | −1.66 |
| 7.10 | 0.54 | −1.04 |
| 7.20 | 0.72 | −0.33 |
| 7.30 | 0.05 | 0.29 |
| 7.40 | −0.62 | 0.83 |
| 7.50 | −0.84 | 1.26 |
| 7.60 | −1.03 | 1.36 |
| 7.70 | −1.44 | 0.96 |
| 7.80 | −1.86 | 0.19 |
| 7.90 | −2.12 | −0.57 |
| 8.00 | −1.91 | −0.91 |

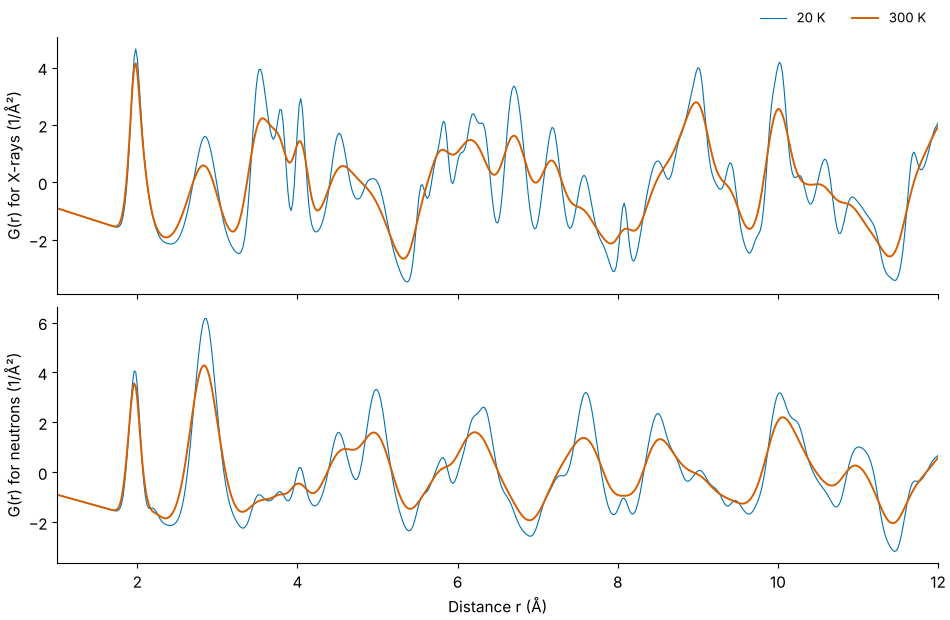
The reduced pair distribution function of S492 at 20 and 300 K, weighted for X-rays and for neutrons. The peaks' widths come from harmonic vibration alone, with no instrument's blur.

#### Kinetic energies and isotopes

An atom's kinetic energy K is half of its share of every mode's energy, and its mean force constant is its mass times its mean square angular frequency. K exceeds the classical 3kT/2 by an amount that, when hot, goes as the force constant over the mass, so among one element's sites the stiffest draws the heavy isotopes most. Modes too soft to count elsewhere are given their classical energy here. For a nominal isotope one unit heavier than the element's mean mass m, whether or not it has one, ln β = (K/kT − 3/2)/(m + 1), to first order in the mass. For the first site below at 300 K that is (44.862/25.852 − 1.5)/(19.00 + 1) = 11.77×10⁻³. Between two phases at equilibrium the difference of their 1000 ln β is the vibrational part of the fractionation, per thousand. In the heaviest elements the nucleus's size matters more.

| Element | Atoms | Nearest neighbour (Å) | K at 20 K (meV) | K at 300 K | K at 600 K | Force constant (N/m) | 1000 ln β at 300 K | At 600 K |
| --- | --- | --- | --- | --- | --- | --- | --- | --- |
| F | 1 | 1.968 | 23.460 | 44.862 | 80.752 | 98 | 11.77 | 3.09 |
| F | 1 | 2.014 | 23.663 | 44.522 | 80.548 | 91 | 11.11 | 2.89 |
| F | 1 | 2.015 | 22.842 | 44.418 | 80.503 | 90 | 10.91 | 2.85 |
| F | 1 | 2.025 | 23.178 | 44.381 | 80.476 | 89 | 10.84 | 2.82 |
| F | 1 | 1.978 | 23.396 | 44.666 | 80.638 | 94 | 11.39 | 2.98 |
| F | 1 | 2.006 | 23.353 | 44.698 | 80.658 | 95 | 11.45 | 3.00 |
| F | 1 | 1.965 | 21.930 | 44.232 | 80.416 | 88 | 10.55 | 2.77 |
| F | 1 | 1.898 | 24.497 | 45.417 | 81.059 | 108 | 12.84 | 3.39 |
| F | 1 | 1.979 | 30.450 | 48.080 | 82.506 | 153 | 17.99 | 4.79 |
| F | 1 | 1.917 | 23.025 | 44.501 | 80.552 | 92 | 11.07 | 2.90 |
| F | 1 | 1.902 | 24.085 | 45.092 | 80.873 | 102 | 12.21 | 3.21 |
| F | 1 | 1.965 | 27.825 | 47.304 | 82.117 | 141 | 16.49 | 4.41 |
| F | 1 | 2.027 | 23.967 | 44.575 | 80.574 | 92 | 11.21 | 2.92 |
| F | 1 | 1.975 | 23.705 | 44.735 | 80.673 | 95 | 11.52 | 3.01 |
| F | 1 | 1.932 | 24.096 | 44.782 | 80.692 | 96 | 11.61 | 3.03 |
| F | 1 | 1.984 | 22.449 | 43.947 | 80.238 | 82 | 10.00 | 2.59 |
| F | 1 | 1.988 | 22.652 | 44.375 | 80.481 | 90 | 10.83 | 2.83 |
| F | 1 | 2.031 | 23.508 | 44.453 | 80.511 | 90 | 10.98 | 2.86 |
| F | 1 | 1.904 | 23.587 | 44.359 | 80.454 | 88 | 10.80 | 2.80 |
| F | 1 | 1.983 | 30.013 | 47.806 | 82.349 | 148 | 17.46 | 4.64 |
| F | 1 | 1.930 | 25.349 | 45.541 | 81.111 | 109 | 13.08 | 3.44 |
| F | 1 | 1.895 | 23.516 | 44.414 | 80.488 | 90 | 10.90 | 2.84 |
| F | 1 | 1.907 | 23.538 | 44.859 | 80.746 | 98 | 11.76 | 3.09 |
| F | 1 | 1.966 | 27.651 | 47.232 | 82.079 | 140 | 16.35 | 4.37 |
| K | 1 | 2.696 | 11.371 | 39.994 | 78.169 | 38 | 1.17 | 0.30 |
| K | 1 | 2.748 | 11.659 | 40.058 | 78.202 | 40 | 1.23 | 0.31 |
| K | 1 | 2.700 | 11.197 | 39.973 | 78.159 | 37 | 1.15 | 0.29 |
| K | 1 | 2.636 | 11.477 | 40.071 | 78.208 | 41 | 1.25 | 0.31 |
| K | 1 | 2.574 | 12.534 | 40.287 | 78.318 | 47 | 1.46 | 0.37 |
| K | 1 | 2.763 | 11.532 | 40.029 | 78.187 | 39 | 1.21 | 0.30 |
| K | 1 | 2.579 | 12.289 | 40.250 | 78.300 | 46 | 1.42 | 0.36 |
| K | 1 | 2.665 | 11.469 | 40.054 | 78.199 | 40 | 1.23 | 0.31 |
| Mn | 1 | 1.965 | 21.108 | 43.327 | 79.910 | 208 | 3.15 | 0.81 |
| Co | 1 | 2.011 | 21.819 | 43.444 | 79.960 | 227 | 3.01 | 0.78 |
| Co | 1 | 1.917 | 21.625 | 43.534 | 80.017 | 233 | 3.07 | 0.79 |
| Cu | 1 | 1.898 | 20.466 | 43.437 | 79.983 | 248 | 2.79 | 0.73 |
| Cu | 1 | 1.895 | 20.305 | 43.287 | 79.895 | 239 | 2.70 | 0.70 |
| Zn | 1 | 1.930 | 19.069 | 42.616 | 79.536 | 208 | 2.24 | 0.58 |
| Zn | 1 | 1.984 | 18.817 | 42.289 | 79.355 | 188 | 2.05 | 0.52 |
| Pt | 1 | 1.965 | 13.563 | 41.641 | 79.069 | 477 | 0.56 | 0.15 |

### Limits

As a test, six supercells were drawn from the harmonic phonons' own distribution of displacements, with zero-point motion. This is the rms force that the harmonic constants miss in them, as a share of the whole, at the first of 100, 300 and 600 K where it passes 40%. The test's supercell is smaller than the phonons', and has harmonic constants of its own. A large share need not shift an element's mean frequency much.

| T (K) | All atoms of S492 | F | K | Mn | Co | Cu | Zn | Pt |
| --- | --- | --- | --- | --- | --- | --- | --- | --- |
| 300 | 37% | 37% | 51% | 31% | 31% | 30% | 35% | 24% |
| 600 | 55% | 56% | 74% | 46% | 39% | 45% | 41% | 33% |

The motion is harmonic, so the peaks are symmetric. These values have no error bar of their own. For these phonons DFT's structure of S492 was relaxed afresh in the learned potential, which changed it by 3.7% in volume and up to 0.59 Å in an atom's place. The phonons are those of the result, which can differ from the search's structure too. The potential has no spins, so magnetic order, its heat capacity and its coupling to the lattice are left out. In S492 55% of the rms force at 600 K isn't harmonic, so its values at that temperature and above are rough. For K in S492 51% of the rms force isn't harmonic at 300 K, so that element's motion is rough from there. No separate long-range electric term is added to the phonons, so the splitting of longitudinal from transverse optical modes is missing at Γ and rough near it. The K–F shell has no clear end, as the next distance after 3.426 Å is 3.548 Å.

